# Simulated properties of MoXeO3, polymorph S63

The nominal charges in MoXeO3 are Mo +4, Xe +2 and O -2. A structure search gave the polymorphs and their orderings their names. “The learned potential” is the interatomic potential of that search. Our DFT code, like VASP, is a plane-wave DFT code. These logs supplement a report on the compound, whose other calculations supply the inputs that aren't derived here.

S63, an ordered state, as relaxed in r²SCAN+rVV10 with no U, in fractional coordinates:
P1; a 5.339, b 10.679, c 17.703, α 104.8, β 93.9, γ 93.2
Mo 0.377 0.369 0.916
Mo 0.101 0.352 0.087
Mo 0.876 0.620 0.918
Mo 0.601 0.603 0.089
Mo 0.377 0.867 0.917
Mo 0.101 0.854 0.090
Mo 0.876 0.118 0.915
Mo 0.601 0.105 0.087
Xe 0.737 0.814 0.514
Xe 0.289 0.581 0.628
Xe 0.685 0.391 0.377
Xe 0.283 0.005 0.690
Xe 0.177 0.673 0.324
Xe 0.239 0.159 0.491
Xe 0.693 0.967 0.315
Xe 0.799 0.300 0.680
O 0.334 0.338 0.818
O 0.148 0.378 0.184
O 0.105 0.513 0.929
O 0.374 0.209 0.070
O 0.599 0.526 0.949
O 0.881 0.194 0.053
O 0.828 0.595 0.821
O 0.643 0.633 0.186
O 0.605 0.764 0.935
O 0.872 0.459 0.076
O 0.097 0.778 0.951
O 0.377 0.447 0.056
O 0.331 0.825 0.820
O 0.150 0.885 0.187
O 0.105 0.011 0.927
O 0.376 0.711 0.075
O 0.598 0.024 0.947
O 0.882 0.696 0.058
O 0.826 0.087 0.818
O 0.647 0.147 0.185
O 0.602 0.262 0.930
O 0.872 0.960 0.077
O 0.096 0.276 0.947
O 0.378 0.948 0.058
Mo has 5 O at 1.67–2.16 Å, not counting any longer bonds.
By those neighbours, the Mo polyhedra share corners with one another and form sheets; no two Xe share an anion. All the bonds between cations and anions together form isolated groups and sheets.

A calculation below may use another cell or other axes, or relax the structure again.

## Magnetism of MoXeO3, polymorph S63

These runs look for the magnetic ground state. They fix a Hubbard U, try several fillings of the open shells, and go on to compare spin orders where there are any to compare.

Starting structure, polymorph S63, as r²SCAN+rVV10 relaxed it
atoms  volume (Å³ an atom)
40     24.272

Our DFT code, linear response in r²SCAN+U, polymorph S63, in a first state, with U in = Mo 4.0 eV, cell repeated 2×1×1
Crystal: 80 atoms, lattice volume = 1941.735 Å³
Mo (atom 24 and its equivalents): n₀ = 3.8602, χ₀ = -0.4747 eV⁻¹, χ = -0.1704 eV⁻¹, U = 3.763 eV
Mo (atom 25 and its equivalents): n₀ = 3.8600, χ₀ = -0.4733 eV⁻¹, χ = -0.1703 eV⁻¹, U = 3.759 eV
Mo (atom 26 and its equivalents): n₀ = 3.8602, χ₀ = -0.4733 eV⁻¹, χ = -0.1703 eV⁻¹, U = 3.760 eV
Mo (atom 27 and its equivalents): n₀ = 3.8601, χ₀ = -0.4747 eV⁻¹, χ = -0.1704 eV⁻¹, U = 3.764 eV
Mo (atom 28 and its equivalents): n₀ = 3.8610, χ₀ = -0.4740 eV⁻¹, χ = -0.1704 eV⁻¹, U = 3.759 eV
Mo (atom 29 and its equivalents): n₀ = 3.8581, χ₀ = -0.4754 eV⁻¹, χ = -0.1703 eV⁻¹, U = 3.769 eV
Mo (atom 30 and its equivalents): n₀ = 3.8580, χ₀ = -0.4753 eV⁻¹, χ = -0.1703 eV⁻¹, U = 3.767 eV
Mo (atom 31 and its equivalents): n₀ = 3.8611, χ₀ = -0.4739 eV⁻¹, χ = -0.1704 eV⁻¹, U = 3.759 eV

U by element, polymorph S63. The U used comes from the state before the last search, as the mean over that element's sites, and the last column is how far it moves when recalculated in that search's lowest state
element  U used (eV)  from             change (eV)
Mo       3.76         linear response  no usable value

Occupation-matrix control in r²SCAN+U, polymorph S63, Mo with 2 electrons: 12 of 12 starts converged, and the lowest 12 end within 1 meV an ion of each other
above lowest (eV an ion)  gap (eV)  moments (μB)
0.0000                    1.66      Mo |m| 0.00 to 0.00

Our DFT code, U-ramping in r²SCAN+U, polymorph S63 (some columns)
ramp step   1: up U = 0.0000 eV  F+E_penalty+E_count = -96699.40346066 eV  (n_scf = 22, accepted)
ramp step   2: up U = 0.2500 eV  F+E_penalty+E_count = -96697.02137260 eV  (n_scf = 10, accepted)
ramp step   3: up U = 0.5000 eV  F+E_penalty+E_count = -96694.64047936 eV  (n_scf = 10, accepted)
ramp step   4: up U = 1.0000 eV  F+E_penalty+E_count = -96689.88236639 eV  (n_scf = 11, accepted)
ramp step   5: up U = 1.5000 eV  F+E_penalty+E_count = -96685.12930696 eV  (n_scf = 12, accepted)
ramp step   6: up U = 2.2500 eV  F+E_penalty+E_count = -96678.00962812 eV  (n_scf = 12, accepted)
ramp step   7: up U = 3.0000 eV  F+E_penalty+E_count = -96670.90248874 eV  (n_scf = 12, accepted)
ramp step   8: up U = 3.7500 eV  F+E_penalty+E_count = -96663.80868753 eV  (n_scf = 12, accepted)
ramp step   9: up U = 3.7600 eV  F+E_penalty+E_count = -96663.71419754 eV  (n_scf = 6, accepted)

The routes to the ground state at that U, polymorph S63. Each is named for its start, which the run is free to leave. The fillings tried have the nominal charge's count of electrons, or one within an electron of it. Where none of them beat the state that the search began with, an element's lowest filling is that state's
route                          E (eV)        gap (eV)  moments (μB)
lowest of all                  -96663.7142   1.656     Mo -0.00,-0.00,+0.00,+0.00,+0.00,+0.00,-0.00,-0.00
each element's lowest filling  -96663.71418  1.656     Mo +0.00,+0.00,+0.00,+0.00,+0.00,+0.00,+0.00,+0.00
Our code's search              -96663.7142   1.657     Mo +0.00,+0.00,+0.00,+0.00,+0.00,+0.00,+0.00,+0.00
U-ramping                      -96663.7142   1.656     Mo -0.00,-0.00,+0.00,+0.00,+0.00,+0.00,-0.00,-0.00

### Limits

An order is the lowest only among the collinear ones that were tried, and on the one state of the open shells that they started from. Any temperature is for classical spins with fitted couplings. For an open f shell that isn't half filled, those leave out the shell's large anisotropy, and the temperature is no prediction.

## Charges and bonding of MoXeO3 in polymorph S63

It is one ordered structure, in space group P1.

Bader's analysis divides space at the surfaces across which the electron density has no gradient, so that each nucleus has a basin. The basins were found in the density of all electrons, rebuilt from the projector-augmented waves, with the weights of Yu and Trinkle in critic2. The smooth valence density was then added up in them, since a grid can't resolve the cusps at the nuclei.

The cell has 40 atoms, and these vectors in Å, which fix the axes x, y and z and all fractional coordinates: a₁ = (5.3388, 0.0289, 0.0068); a₂ = (-0.6506, 10.6593, -0.0268); a₃ = (-1.2077, -4.5563, 17.0642). The density is that of r²SCAN+rVV10 in VASP at 600 eV, on a 3×2×1 mesh of k-points, and is tabulated on a grid of 80×160×256 points.

```
       N       E                     dE             d eps       ncg     rms          rms(c)
DAV:   1    -0.605011528618E+03   -0.60501E+03   -0.84521E+00  2300   0.154E+01    0.582E+00
DAV:   2    -0.604552074135E+03    0.45945E+00   -0.33663E+00  2608   0.140E+01    0.495E+00
DAV:   3    -0.604234679700E+03    0.31739E+00   -0.53497E-01  2576   0.565E+00    0.121E+00
DAV:   4    -0.604242690538E+03   -0.80108E-02   -0.14072E-01  2312   0.149E+00    0.469E-01
DAV:   5    -0.604243568535E+03   -0.87800E-03   -0.74234E-03  2464   0.511E-01    0.221E-01
DAV:   6    -0.604243658852E+03   -0.90318E-04   -0.12719E-03  2320   0.209E-01    0.803E-02
DAV:   7    -0.604243714917E+03   -0.56065E-04   -0.36936E-04  2352   0.126E-01    0.342E-02
DAV:   8    -0.604243746456E+03   -0.31539E-04   -0.48496E-05  1520   0.577E-02    0.192E-02
DAV:   9    -0.604243761660E+03   -0.15204E-04   -0.21320E-05  1160   0.277E-02    0.700E-03
DAV:  10    -0.604243765630E+03   -0.39704E-05   -0.89211E-06  1000   0.189E-02
   1 F= -.60424377E+03 E0= -.60424377E+03  d E =-.985445E-61
```

This is critic2's table, with the atoms in order of atomic number. Volumes are in bohr³, each of 0.14818 Å³. The last column has the valence electrons in each basin, and the columns cp, ncp and mult, which label the sites, aren't used. Nor are Pop and Lap, the sums of the whole density and its Laplacian, which the cusps spoil.

```
* Integrated atomic properties
# Integrable properties 1 to 4
# Id   cp   ncp   Name  Z   mult     Volume            Pop             Lap          electrons
  1    1    1      O    8   --   1.37962970E+02  8.68683094E+00 -3.33033540E-01  6.71191338E+00
  2    2    2      O    8   --   1.60645876E+02  8.71826933E+00 -1.30594083E+00  6.70749890E+00
  3    3    3      O    8   --   1.00760715E+02  8.96153300E+00 -1.34730837E+00  6.96548304E+00
  4    4    4      O    8   --   9.74105386E+01  8.96508336E+00 -2.85581821E-01  6.96155343E+00
  5    5    5      O    8   --   8.55704969E+01  9.24294812E+00  1.78996210E-01  7.11512832E+00
  6    6    6      O    8   --   8.42457014E+01  9.09127803E+00  8.04830376E-01  7.11639523E+00
  7    7    7      O    8   --   1.60806196E+02  8.75687075E+00 -3.02415444E+00  6.70726044E+00
  8    8    8      O    8   --   1.38091871E+02  8.66643166E+00 -1.63230753E-01  6.71156476E+00
  9    9    9      O    8   --   9.70524902E+01  8.93020865E+00 -6.46722326E-01  6.96136466E+00
  10   10   10     O    8   --   1.00565662E+02  8.93520590E+00 -2.06664975E-01  6.96544759E+00
  11   11   11     O    8   --   8.42150108E+01  9.07486514E+00  8.89163178E-01  7.11627595E+00
  12   12   12     O    8   --   8.55443371E+01  9.09422524E+00  5.97163817E-01  7.11495810E+00
  13   13   13     O    8   --   1.55726042E+02  8.71276846E+00 -1.78514511E+00  6.70970161E+00
  14   14   14     O    8   --   1.38921714E+02  8.71719900E+00 -5.56601961E-01  6.71348104E+00
  15   15   15     O    8   --   1.01466076E+02  8.92553131E+00 -1.26836619E-01  6.96599654E+00
  16   16   16     O    8   --   9.77122908E+01  8.95037473E+00 -9.64911747E-02  6.96046461E+00
  17   17   17     O    8   --   8.62185733E+01  9.10931484E+00  4.32330390E-01  7.11587181E+00
  18   18   18     O    8   --   8.55027359E+01  9.08821801E+00  9.58796549E-01  7.11489298E+00
  19   19   19     O    8   --   1.38710939E+02  8.71989643E+00 -1.00530862E+00  6.71325164E+00
  20   20   20     O    8   --   1.55581777E+02  8.67949121E+00 -1.01046762E+00  6.70980370E+00
  21   21   21     O    8   --   9.75294156E+01  9.04696603E+00 -5.47937182E-02  6.96028452E+00
  22   22   22     O    8   --   1.01205318E+02  8.96570290E+00 -1.04598923E+00  6.96540309E+00
  23   23   23     O    8   --   8.54608191E+01  9.09673798E+00  1.79463896E+00  7.11467544E+00
  24   24   24     O    8   --   8.62578557E+01  9.12728900E+00  2.25964603E-01  7.11572456E+00
  25   25   25     Mo   42  --   6.48772572E+01  3.78678686E+01 -8.24313260E-02  1.12281595E+01
  26   26   26     Mo   42  --   6.49340915E+01  3.95587326E+01  9.60753495E-01  1.12263817E+01
  27   27   27     Mo   42  --   6.49132658E+01  4.39554821E+01  2.67947674E+00  1.12264885E+01
  28   28   28     Mo   42  --   6.48806826E+01  3.78823986E+01  1.79659402E-01  1.12282344E+01
  29   29   29     Mo   42  --   6.50598364E+01  3.95477879E+01  6.72005028E-01  1.12281168E+01
  30   30   30     Mo   42  --   6.48875268E+01  3.96184574E+01  6.23170489E-01  1.12249916E+01
  31   31   31     Mo   42  --   6.48773484E+01  3.84922981E+01 -1.01723013E-01  1.12250425E+01
  32   32   32     Mo   42  --   6.50487501E+01  3.80911632E+01  1.12522711E-01  1.12279966E+01
  33   33   33     Xe   54  --   4.29597774E+02  5.25089867E+01 -1.24298908E-01  7.99907347E+00
  34   34   34     Xe   54  --   4.85683599E+02  5.38647053E+01 -5.99936644E-01  7.99195407E+00
  35   35   35     Xe   54  --   4.85358666E+02  5.19041452E+01 -2.71377709E-01  7.99178132E+00
  36   36   36     Xe   54  --   3.81556278E+02  5.19091166E+01  2.58061608E-01  7.96892399E+00
  37   37   37     Xe   54  --   3.87612311E+02  5.27122828E+01 -3.89432576E-01  7.97520714E+00
  38   38   38     Xe   54  --   4.29714232E+02  5.20127270E+01  3.19492186E-01  7.99906578E+00
  39   39   39     Xe   54  --   3.81995407E+02  5.19302921E+01  1.21152382E+00  7.96899451E+00
  40   40   40     Xe   54  --   3.87577188E+02  5.73953069E+01  1.66492173E+00  7.97519211E+00
------------------------------------------------------------------------------------------------
  Sum                            6.55173964E+03  9.53514991E+02 -6.34980957E-12  3.19999999E+02
```

critic2 took 9.4 s, reading the grids included, with 16 threads (Intel(R) Xeon(R) Processor).

The basins hold 320.000 of the cell's 320 valence electrons, and fill 970.87 of its 970.87 Å³. An atom's charge is the valence count that the calculation gives it, less the electrons N in its basin. Its radius is that of a sphere of the basin's volume.

| Site | Atoms | Fractional position | Valence | N | Charge (e) | Volume (Å³) | Radius (Å) |
| --- | --- | --- | --- | --- | --- | --- | --- |
| Mo1 | 1 | 0.377 0.369 0.916 | 14 | 11.228 | +2.772 | 9.61 | 1.32 |
| Mo2 | 1 | 0.101 0.352 0.087 | 14 | 11.226 | +2.774 | 9.62 | 1.32 |
| Mo3 | 1 | 0.876 0.620 0.918 | 14 | 11.226 | +2.774 | 9.62 | 1.32 |
| Mo4 | 1 | 0.601 0.603 0.089 | 14 | 11.228 | +2.772 | 9.61 | 1.32 |
| Mo5 | 1 | 0.377 0.867 0.917 | 14 | 11.228 | +2.772 | 9.64 | 1.32 |
| Mo6 | 1 | 0.101 0.854 0.090 | 14 | 11.225 | +2.775 | 9.62 | 1.32 |
| Mo7 | 1 | 0.876 0.118 0.915 | 14 | 11.225 | +2.775 | 9.61 | 1.32 |
| Mo8 | 1 | 0.601 0.105 0.087 | 14 | 11.228 | +2.772 | 9.64 | 1.32 |
| Xe1 | 1 | 0.737 0.814 0.514 | 8 | 7.999 | +0.001 | 63.66 | 2.48 |
| Xe2 | 1 | 0.289 0.581 0.628 | 8 | 7.992 | +0.008 | 71.97 | 2.58 |
| Xe3 | 1 | 0.685 0.391 0.377 | 8 | 7.992 | +0.008 | 71.92 | 2.58 |
| Xe4 | 1 | 0.283 0.005 0.690 | 8 | 7.969 | +0.031 | 56.54 | 2.38 |
| Xe5 | 1 | 0.177 0.673 0.324 | 8 | 7.975 | +0.025 | 57.44 | 2.39 |
| Xe6 | 1 | 0.239 0.159 0.491 | 8 | 7.999 | +0.001 | 63.68 | 2.48 |
| Xe7 | 1 | 0.693 0.967 0.315 | 8 | 7.969 | +0.031 | 56.61 | 2.38 |
| Xe8 | 1 | 0.799 0.300 0.680 | 8 | 7.975 | +0.025 | 57.43 | 2.39 |
| O1 | 1 | 0.334 0.338 0.818 | 6 | 6.712 | -0.712 | 20.44 | 1.70 |
| O2 | 1 | 0.148 0.378 0.184 | 6 | 6.707 | -0.707 | 23.81 | 1.78 |
| O3 | 1 | 0.105 0.513 0.929 | 6 | 6.965 | -0.965 | 14.93 | 1.53 |
| O4 | 1 | 0.374 0.209 0.070 | 6 | 6.962 | -0.962 | 14.43 | 1.51 |
| O5 | 1 | 0.599 0.526 0.949 | 6 | 7.115 | -1.115 | 12.68 | 1.45 |
| O6 | 1 | 0.881 0.194 0.053 | 6 | 7.116 | -1.116 | 12.48 | 1.44 |
| O7 | 1 | 0.828 0.595 0.821 | 6 | 6.707 | -0.707 | 23.83 | 1.79 |
| O8 | 1 | 0.643 0.633 0.186 | 6 | 6.712 | -0.712 | 20.46 | 1.70 |
| O9 | 1 | 0.605 0.764 0.935 | 6 | 6.961 | -0.961 | 14.38 | 1.51 |
| O10 | 1 | 0.872 0.459 0.076 | 6 | 6.965 | -0.965 | 14.90 | 1.53 |
| O11 | 1 | 0.097 0.778 0.951 | 6 | 7.116 | -1.116 | 12.48 | 1.44 |
| O12 | 1 | 0.377 0.447 0.056 | 6 | 7.115 | -1.115 | 12.68 | 1.45 |
| O13 | 1 | 0.331 0.825 0.820 | 6 | 6.710 | -0.710 | 23.08 | 1.77 |
| O14 | 1 | 0.150 0.885 0.187 | 6 | 6.713 | -0.713 | 20.59 | 1.70 |
| O15 | 1 | 0.105 0.011 0.927 | 6 | 6.966 | -0.966 | 15.04 | 1.53 |
| O16 | 1 | 0.376 0.711 0.075 | 6 | 6.960 | -0.960 | 14.48 | 1.51 |
| O17 | 1 | 0.598 0.024 0.947 | 6 | 7.116 | -1.116 | 12.78 | 1.45 |
| O18 | 1 | 0.882 0.696 0.058 | 6 | 7.115 | -1.115 | 12.67 | 1.45 |
| O19 | 1 | 0.826 0.087 0.818 | 6 | 6.713 | -0.713 | 20.55 | 1.70 |
| O20 | 1 | 0.647 0.147 0.185 | 6 | 6.710 | -0.710 | 23.05 | 1.77 |
| O21 | 1 | 0.602 0.262 0.930 | 6 | 6.960 | -0.960 | 14.45 | 1.51 |
| O22 | 1 | 0.872 0.960 0.077 | 6 | 6.965 | -0.965 | 15.00 | 1.53 |
| O23 | 1 | 0.096 0.276 0.947 | 6 | 7.115 | -1.115 | 12.66 | 1.45 |
| O24 | 1 | 0.379 0.948 0.058 | 6 | 7.116 | -1.116 | 12.78 | 1.45 |

For an error bar the charges were found again in r²SCAN with lighter settings: 500 eV, a 2×1×1 mesh, a grid of 64×128×216 points and no rVV10.

```
* Integrated atomic properties
# Integrable properties 1 to 4
# Id   cp   ncp   Name  Z   mult     Volume            Pop             Lap          electrons
  1    1    1      O    8   --   1.38040061E+02  8.63507501E+00 -2.23506310E+00  6.70936175E+00
  2    2    2      O    8   --   1.60374161E+02  8.61157379E+00 -6.62900828E-01  6.70393502E+00
  3    3    3      O    8   --   1.00390960E+02  8.89702518E+00  2.17697171E-01  6.96051915E+00
  4    4    4      O    8   --   9.73200644E+01  9.04057999E+00  2.46332767E-01  6.95662497E+00
  5    5    5      O    8   --   8.54149278E+01  9.08763149E+00 -1.07611561E-01  7.11286547E+00
  6    6    6      O    8   --   8.41104404E+01  9.03592899E+00 -2.44658190E-01  7.11434634E+00
  7    7    7      O    8   --   1.60316400E+02  8.80510093E+00 -3.82276540E-01  6.70413117E+00
  8    8    8      O    8   --   1.38125463E+02  8.83876795E+00 -1.05629308E+00  6.70920764E+00
  9    9    9      O    8   --   9.71537088E+01  8.97378262E+00 -1.43687484E+00  6.95660134E+00
  10   10   10     O    8   --   9.99751432E+01  8.91316487E+00  7.17635545E-01  6.96038768E+00
  11   11   11     O    8   --   8.38845864E+01  9.03702628E+00  1.84721757E-01  7.11412934E+00
  12   12   12     O    8   --   8.51989539E+01  9.32398296E+00 -8.55515902E-01  7.11292881E+00
  13   13   13     O    8   --   1.55660152E+02  8.68218035E+00  4.51897098E-01  6.70649618E+00
  14   14   14     O    8   --   1.39006385E+02  8.64625100E+00  1.30062477E+00  6.71102588E+00
  15   15   15     O    8   --   1.01016358E+02  8.90644856E+00  1.96577127E-01  6.96090626E+00
  16   16   16     O    8   --   9.72992530E+01  9.05912782E+00  1.89870913E+00  6.95547567E+00
  17   17   17     O    8   --   8.60161781E+01  9.07056263E+00  5.20631369E-01  7.11350454E+00
  18   18   18     O    8   --   8.51825750E+01  9.03942359E+00 -1.59356085E-01  7.11264927E+00
  19   19   19     O    8   --   1.38740299E+02  8.71855147E+00 -3.05405659E-01  6.71074050E+00
  20   20   20     O    8   --   1.55552849E+02  8.68232973E+00 -5.39592184E-01  6.70608989E+00
  21   21   21     O    8   --   9.70956099E+01  8.86472410E+00 -1.71509994E-01  6.95518569E+00
  22   22   22     O    8   --   1.01016681E+02  9.01447935E+00  1.25272883E-01  6.96026906E+00
  23   23   23     O    8   --   8.51378676E+01  9.06902733E+00  3.40733481E-01  7.11230127E+00
  24   24   24     O    8   --   8.60035683E+01  9.03845815E+00  4.35282883E-01  7.11364694E+00
  25   25   25     Mo   42  --   6.52758887E+01  3.95964288E+01  2.63705113E+00  1.12379864E+01
  26   26   26     Mo   42  --   6.53092261E+01  3.75949162E+01  1.58375437E-02  1.12370442E+01
  27   27   27     Mo   42  --   6.53241610E+01  3.80417718E+01 -3.93057803E-03  1.12367834E+01
  28   28   28     Mo   42  --   6.52668713E+01  3.75224677E+01  1.38184814E+00  1.12376591E+01
  29   29   29     Mo   42  --   6.54835867E+01  4.71471408E+01  1.33056772E+00  1.12387802E+01
  30   30   30     Mo   42  --   6.53695737E+01  3.72325658E+01  6.33606835E-01  1.12344292E+01
  31   31   31     Mo   42  --   6.53807899E+01  3.87925120E+01  1.42512237E+00  1.12345625E+01
  32   32   32     Mo   42  --   6.54616585E+01  3.72923136E+01  1.78693693E-01  1.12391327E+01
  33   33   33     Xe   54  --   4.29478495E+02  5.65738527E+01 -8.88033390E-01  7.99919749E+00
  34   34   34     Xe   54  --   4.85540393E+02  4.95281678E+01  1.52043421E-01  7.99201212E+00
  35   35   35     Xe   54  --   4.85619451E+02  5.37277256E+01 -2.72876428E-01  7.99216170E+00
  36   36   36     Xe   54  --   3.81403133E+02  5.39519726E+01 -2.83956450E+00  7.96854498E+00
  37   37   37     Xe   54  --   3.87626625E+02  5.36290122E+01 -2.16225359E+00  7.97488839E+00
  38   38   38     Xe   54  --   4.29690086E+02  5.20830385E+01 -3.06034323E-02  7.99925743E+00
  39   39   39     Xe   54  --   3.81976269E+02  5.25327717E+01  3.92629645E-01  7.96884440E+00
  40   40   40     Xe   54  --   3.87774053E+02  5.36852053E+01  5.65607814E-02  7.97492218E+00
  41    --   --    ??   --  --   5.31392692E-01  1.53593941E-04  6.20453964E-02  1.53282281E-04
  42    --   --    ??   --  --   6.57923866E-01  1.96373294E-04 -5.37656321E-01  1.96277532E-04
  43    --   --    ??   --  --   5.37413473E-01  1.14020797E-04 -1.01464502E-02  1.14081509E-04
------------------------------------------------------------------------------------------------
  Sum                            6.55173964E+03  9.52923531E+02  3.75360680E-12  3.20000000E+02
```

critic2 took 6.0 s, reading the grids included, with 16 threads (Intel(R) Xeon(R) Processor).

Then they were found with those settings in the hybrid HSE06.

```
       N       E                     dE             d eps       ncg     rms          rms(c)
DAV:   1    -0.335297803296E+03   -0.33530E+03   -0.79522E+00   984   0.127E+01    0.620E+00
DAV:   2    -0.335322518558E+03   -0.24715E-01   -0.31789E-01  1136   0.359E+00    0.454E+00
DAV:   3    -0.335285906456E+03    0.36612E-01   -0.60105E-02  1120   0.122E+00    0.341E+00
DAV:   4    -0.335277712283E+03    0.81942E-02   -0.19949E-02  1088   0.658E-01    0.255E+00
DAV:   5    -0.335272800582E+03    0.49117E-02   -0.75242E-03   888   0.430E-01    0.189E+00
DAV:   6    -0.335271099203E+03    0.17014E-02   -0.33214E-03   672   0.268E-01    0.139E+00
DAV:   7    -0.335270382686E+03    0.71652E-03   -0.11161E-03   456   0.159E-01    0.103E+00
DAV:   8    -0.335270063106E+03    0.31958E-03   -0.73335E-04   392   0.102E-01    0.763E-01
DAV:   9    -0.335269941937E+03    0.12117E-03   -0.32081E-04   392   0.984E-02    0.565E-01
DAV:  10    -0.335269871745E+03    0.70192E-04   -0.21049E-04   368   0.756E-02    0.418E-01
DAV:  11    -0.335269844817E+03    0.26928E-04   -0.14388E-04   368   0.632E-02    0.308E-01
DAV:  12    -0.335269830865E+03    0.13952E-04   -0.98645E-05   368   0.523E-02    0.227E-01
DAV:  13    -0.335269825142E+03    0.57229E-05   -0.65820E-05   368   0.395E-02    0.167E-01
DAV:  14    -0.335269820106E+03    0.50363E-05   -0.45523E-05   368   0.342E-02
   1 F= -.33526982E+03 E0= -.33526982E+03  d E =-.142643E-12
```

```
* Integrated atomic properties
# Integrable properties 1 to 4
# Id   cp   ncp   Name  Z   mult     Volume            Pop             Lap          electrons
  1    1    1      O    8   --   1.38603495E+02  8.64703079E+00 -2.21366121E+00  6.72150977E+00
  2    2    2      O    8   --   1.61049482E+02  8.62366194E+00 -5.43284122E-01  6.71636857E+00
  3    3    3      O    8   --   1.00551053E+02  8.91601648E+00  2.55654825E-01  6.97996069E+00
  4    4    4      O    8   --   9.73425604E+01  9.05952360E+00  2.95785206E-01  6.97592873E+00
  5    5    5      O    8   --   8.54523102E+01  9.11430852E+00 -1.20287129E-01  7.13937598E+00
  6    6    6      O    8   --   8.41235694E+01  9.06251683E+00 -1.84174042E-01  7.14069186E+00
  7    7    7      O    8   --   1.61048155E+02  8.81693648E+00 -3.60760722E-01  6.71650983E+00
  8    8    8      O    8   --   1.38696109E+02  8.85067348E+00 -1.00212988E+00  6.72135894E+00
  9    9    9      O    8   --   9.65866538E+01  8.99243103E+00 -1.42692231E+00  6.97569176E+00
  10   10   10     O    8   --   1.00098863E+02  8.93222948E+00  7.89135493E-01  6.97986081E+00
  11   11   11     O    8   --   8.38835852E+01  9.06363995E+00  2.09875267E-01  7.14049278E+00
  12   12   12     O    8   --   8.52458241E+01  9.35055980E+00 -8.48799706E-01  7.13945434E+00
  13   13   13     O    8   --   1.56178897E+02  8.69350826E+00  3.95120187E-01  6.71846852E+00
  14   14   14     O    8   --   1.39530864E+02  8.65816020E+00  1.15848899E+00  6.72311717E+00
  15   15   15     O    8   --   1.01124740E+02  8.92571052E+00  1.17722896E-01  6.98042972E+00
  16   16   16     O    8   --   9.74480246E+01  9.07813237E+00  1.86514947E+00  6.97488854E+00
  17   17   17     O    8   --   8.60532884E+01  9.09728848E+00  5.13709871E-01  7.14001354E+00
  18   18   18     O    8   --   8.52698447E+01  9.06639996E+00 -2.26748693E-01  7.13942650E+00
  19   19   19     O    8   --   1.39277265E+02  8.73033266E+00 -5.26007137E-01  6.72276824E+00
  20   20   20     O    8   --   1.56100401E+02  8.69427192E+00 -3.88255535E-01  6.71827286E+00
  21   21   21     O    8   --   9.72417242E+01  8.88378978E+00 -1.84691661E-01  6.97456972E+00
  22   22   22     O    8   --   1.01161446E+02  9.03362700E+00  1.12800692E-01  6.97976555E+00
  23   23   23     O    8   --   8.52245212E+01  9.09595100E+00  3.07190947E-01  7.13905100E+00
  24   24   24     O    8   --   8.60421997E+01  9.06526129E+00  2.41930656E-01  7.14020327E+00
  25   25   25     Mo   42  --   6.48455523E+01  3.95376150E+01  2.59084082E+00  1.11794795E+01
  26   26   26     Mo   42  --   6.48633810E+01  3.75363717E+01 -1.68000372E-02  1.11784424E+01
  27   27   27     Mo   42  --   6.48816618E+01  3.79834715E+01 -6.20205403E-02  1.11783235E+01
  28   28   28     Mo   42  --   6.48356683E+01  3.74636704E+01  1.38361023E+00  1.11791009E+01
  29   29   29     Mo   42  --   6.50148277E+01  4.70890226E+01  1.26024505E+00  1.11803827E+01
  30   30   30     Mo   42  --   6.49307911E+01  3.71735623E+01  6.17983099E-01  1.11757027E+01
  31   31   31     Mo   42  --   6.49507583E+01  3.87336436E+01  1.42234996E+00  1.11759390E+01
  32   32   32     Mo   42  --   6.50006017E+01  3.72335207E+01  2.16715283E-01  1.11804594E+01
  33   33   33     Xe   54  --   4.29281111E+02  5.65741892E+01 -9.12495885E-01  7.99802526E+00
  34   34   34     Xe   54  --   4.85411198E+02  4.95289262E+01  1.76134256E-01  7.99182781E+00
  35   35   35     Xe   54  --   4.85534411E+02  5.37283289E+01 -4.22504299E-01  7.99200952E+00
  36   36   36     Xe   54  --   3.80951320E+02  5.39539236E+01 -2.41344232E+00  7.97044182E+00
  37   37   37     Xe   54  --   3.87177488E+02  5.36304343E+01 -2.01912689E+00  7.97614930E+00
  38   38   38     Xe   54  --   4.29482590E+02  5.20833209E+01 -9.51563072E-03  7.99809085E+00
  39   39   39     Xe   54  --   3.81497488E+02  5.25347140E+01  3.64143354E-01  7.97064325E+00
  40   40   40     Xe   54  --   3.87309542E+02  5.36865830E+01  4.06146178E-01  7.97621484E+00
  41    --   --    ??   --  --   1.18711063E+00  2.44125571E-04 -4.39061721E-02  2.48443702E-04
  42    --   --    ??   --  --   5.44401886E-01  1.42707236E-04  1.31229714E-02  1.45032516E-04
  43    --   --    ??   --  --   7.04856781E-01  1.91758496E-04 -7.88321763E-01  1.94927864E-04
------------------------------------------------------------------------------------------------
  Sum                            6.55173964E+03  9.52923839E+02  1.07969189E-12  3.20000000E+02
```

The error bar is the root of the sum of the squares of the two changes in each element's mean. It covers the settings and the choice between these two functionals, and not the choice of how to divide space.

| Element | First run (e) | Lighter settings (e) | HSE06 (e) | ± |
| --- | --- | --- | --- | --- |
| Mo | +2.773 | +2.763 | +2.822 | 0.059 |
| Xe | +0.016 | +0.016 | +0.016 | 0.000 |
| O | -0.930 | -0.926 | -0.946 | 0.020 |

Hirshfeld's rule divides space otherwise. It shares the density at each point among the atoms in proportion to their free, neutral densities, and usually gives smaller charges. Here it was applied to the smooth valence density of the first run.

```
* Integrated atomic properties
# Integrable properties 1 to 4
# Id   cp   ncp   Name  Z   mult     Volume            Pop             Lap          electrons
  1    1    1      O    8   --   1.00908228E+02  8.21793185E+00 -1.26643523E+00  6.23942396E+00
  2    2    2      O    8   --   1.14703380E+02  8.24945791E+00 -1.26444665E+00  6.23512344E+00
  3    3    3      O    8   --   6.54770178E+01  8.30222042E+00 -1.90097718E+00  6.30408529E+00
  4    4    4      O    8   --   6.40412461E+01  8.30774405E+00 -1.89924835E+00  6.30210082E+00
  5    5    5      O    8   --   5.62285106E+01  8.47767829E+00 -2.22647430E+00  6.34874921E+00
  6    6    6      O    8   --   5.57471761E+01  8.32413247E+00 -2.21494718E+00  6.34815500E+00
  7    7    7      O    8   --   1.14773430E+02  8.28830153E+00 -1.26784602E+00  6.23512677E+00
  8    8    8      O    8   --   1.01008713E+02  8.19771664E+00 -1.26355962E+00  6.23925185E+00
  9    9    9      O    8   --   6.39451368E+01  8.27304051E+00 -1.89317235E+00  6.30208485E+00
  10   10   10     O    8   --   6.53877540E+01  8.27589520E+00 -1.89566487E+00  6.30405165E+00
  11   11   11     O    8   --   5.57427925E+01  8.30785598E+00 -2.21306668E+00  6.34817115E+00
  12   12   12     O    8   --   5.62118263E+01  8.32903173E+00 -2.20880762E+00  6.34865545E+00
  13   13   13     O    8   --   1.08752685E+02  8.24208602E+00 -1.27805289E+00  6.23539320E+00
  14   14   14     O    8   --   1.00091249E+02  8.24746610E+00 -1.27780900E+00  6.24012267E+00
  15   15   15     O    8   --   6.57005563E+01  8.26595159E+00 -1.89595495E+00  6.30434571E+00
  16   16   16     O    8   --   6.45891486E+01  8.29433699E+00 -1.89010748E+00  6.30233194E+00
  17   17   17     O    8   --   5.65221643E+01  8.34413909E+00 -2.20945360E+00  6.34958933E+00
  18   18   18     O    8   --   5.62876539E+01  8.32348761E+00 -2.20650775E+00  6.34908882E+00
  19   19   19     O    8   --   9.99671431E+01  8.25033665E+00 -1.27716461E+00  6.24006154E+00
  20   20   20     O    8   --   1.08654282E+02  8.20865883E+00 -1.27313572E+00  6.23534341E+00
  21   21   21     O    8   --   6.45194384E+01  8.39108979E+00 -1.90031760E+00  6.30231680E+00
  22   22   22     O    8   --   6.56056321E+01  8.30653144E+00 -1.89908951E+00  6.30416302E+00
  23   23   23     O    8   --   5.62708467E+01  8.33217113E+00 -2.20663402E+00  6.34903071E+00
  24   24   24     O    8   --   5.65277079E+01  8.36224265E+00 -2.21106719E+00  6.34957041E+00
  25   25   25     Mo   42  --   1.70517127E+02  3.97723003E+01  5.37506493E+00  1.31390174E+01
  26   26   26     Mo   42  --   1.80180029E+02  4.14597966E+01  5.36100991E+00  1.31340097E+01
  27   27   27     Mo   42  --   1.80178808E+02  4.58566338E+01  5.37586804E+00  1.31342031E+01
  28   28   28     Mo   42  --   1.70594383E+02  3.97865563E+01  5.35646877E+00  1.31388270E+01
  29   29   29     Mo   42  --   1.82656523E+02  4.14462970E+01  5.35343646E+00  1.31332165E+01
  30   30   30     Mo   42  --   1.74133595E+02  4.15254106E+01  5.37352285E+00  1.31383049E+01
  31   31   31     Mo   42  --   1.74100924E+02  4.03991999E+01  5.37181874E+00  1.31383099E+01
  32   32   32     Mo   42  --   1.82667802E+02  3.99897822E+01  5.35499514E+00  1.31332053E+01
  33   33   33     Xe   54  --   4.28904820E+02  5.25079771E+01 -2.47082904E-03  7.99806841E+00
  34   34   34     Xe   54  --   4.74768735E+02  5.38570765E+01 -7.15052282E-04  7.98441270E+00
  35   35   35     Xe   54  --   4.74471895E+02  5.18964561E+01 -3.73939633E-04  7.98418648E+00
  36   36   36     Xe   54  --   3.73939493E+02  5.18930714E+01  3.54054787E-02  7.95352038E+00
  37   37   37     Xe   54  --   3.81801423E+02  5.26979621E+01  2.63584703E-02  7.96136277E+00
  38   38   38     Xe   54  --   4.29034425E+02  5.20117232E+01 -2.31176722E-03  7.99806735E+00
  39   39   39     Xe   54  --   3.74389586E+02  5.19143337E+01  3.55327136E-02  7.95368105E+00
  40   40   40     Xe   54  --   3.81736348E+02  5.73809098E+01  2.63304371E-02  7.96126923E+00
------------------------------------------------------------------------------------------------
  Sum                            6.55173964E+03  9.53514991E+02  4.19138595E-10  3.19999999E+02
```

critic2 took 16.0 s, reading the grids included, with 16 threads (Intel(R) Xeon(R) Processor).

| Element | Valence | Mean N | Hirshfeld charge (e) | Bader charge (e) |
| --- | --- | --- | --- | --- |
| Mo | 14 | 13.136 | +0.864 | +2.773 |
| Xe | 8 | 7.974 | +0.026 | +0.016 |
| O | 6 | 6.297 | -0.297 | -0.930 |

The nominal charges are oxidation states that were assumed with the composition, and not calculated, so they need not be this structure's. Against them the mean Bader charges are Mo +2.77 for +4 (69%), Xe +0.02 for +2 (1%) and O -0.93 for -2 (46%).

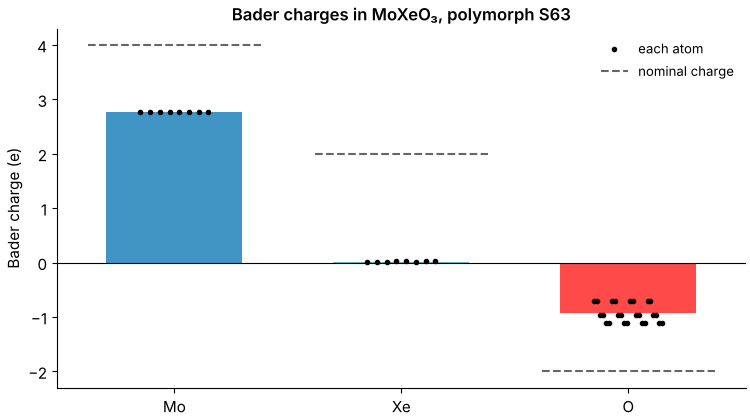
The Bader charge of each atom (dots) and each element's mean (bars), with the assumed nominal charges (dashed).

Neighbours are pairs with no third atom in the sphere that they span, and within 1.2 times either atom's nearest distance, with each distance scaled by the two covalent radii. A contact with under a fifth of the density of the densest one between the same elements is left out, as is one whose line dips twice. Along each pair's straight line the density of all electrons was interpolated, and its least value found. That lies close to the bond critical point of an unbent bond. It is low where closed shells touch, and higher where electrons are shared. Its place divides the distance into two radii.

| Pair | Distance (Å) | In the cell | Least density (e/Å³) | First radius (Å) | Second radius (Å) |
| --- | --- | --- | --- | --- | --- |
| Mo8–O20 | 1.666 | 1 | 2.010 | 0.88 | 0.78 |
| Mo4–O8 | 1.667 | 1 | 2.002 | 0.88 | 0.78 |
| Mo5–O13 | 1.667 | 1 | 2.007 | 0.88 | 0.78 |
| Mo6–O14 | 1.667 | 1 | 2.002 | 0.88 | 0.78 |
| Mo7–O19 | 1.667 | 1 | 2.003 | 0.88 | 0.78 |
| Mo1–O1 | 1.668 | 1 | 2.005 | 0.88 | 0.78 |
| Mo2–O2 | 1.668 | 1 | 2.002 | 0.88 | 0.78 |
| Mo3–O7 | 1.668 | 1 | 2.000 | 0.88 | 0.78 |
| Mo1–O21 | 1.751 | 1 | 1.537 | 0.93 | 0.82 |
| Mo4–O16 | 1.751 | 1 | 1.537 | 0.93 | 0.82 |
| Mo5–O9 | 1.751 | 1 | 1.539 | 0.93 | 0.82 |
| Mo8–O4 | 1.751 | 1 | 1.539 | 0.93 | 0.82 |
| Mo3–O3 | 1.752 | 1 | 1.531 | 0.93 | 0.82 |
| Mo2–O10 | 1.753 | 1 | 1.530 | 0.93 | 0.82 |
| Mo6–O22 | 1.754 | 1 | 1.526 | 0.93 | 0.82 |
| Mo7–O15 | 1.754 | 1 | 1.525 | 0.93 | 0.82 |
| Mo5–O17 | 1.931 | 1 | 0.978 | 1.02 | 0.91 |
| Mo8–O24 | 1.931 | 1 | 0.979 | 1.02 | 0.91 |
| Mo2–O12 | 1.932 | 1 | 0.979 | 1.02 | 0.91 |
| Mo3–O5 | 1.932 | 1 | 0.979 | 1.02 | 0.91 |
| Mo5–O11 | 1.935 | 1 | 0.973 | 1.03 | 0.91 |
| Mo8–O6 | 1.935 | 1 | 0.972 | 1.03 | 0.91 |
| Mo1–O5 | 1.936 | 1 | 0.968 | 1.03 | 0.91 |
| Mo1–O23 | 1.936 | 1 | 0.969 | 1.03 | 0.91 |
| Mo4–O18 | 1.936 | 1 | 0.968 | 1.03 | 0.91 |
| Mo4–O12 | 1.936 | 1 | 0.967 | 1.03 | 0.91 |
| Mo2–O6 | 1.937 | 1 | 0.969 | 1.03 | 0.91 |
| Mo3–O11 | 1.937 | 1 | 0.969 | 1.03 | 0.91 |
| Mo6–O24 | 1.937 | 1 | 0.965 | 1.03 | 0.91 |
| Mo7–O17 | 1.937 | 1 | 0.966 | 1.03 | 0.91 |
| Mo6–O18 | 1.938 | 1 | 0.964 | 1.03 | 0.91 |
| Mo7–O23 | 1.938 | 1 | 0.965 | 1.03 | 0.91 |
| Xe7–O20 | 3.362 | 1 | 0.055 | 1.92 | 1.45 |
| Xe4–O13 | 3.367 | 1 | 0.055 | 1.92 | 1.45 |
| Xe4–O19 | 3.444 | 1 | 0.048 | 1.96 | 1.48 |
| Xe7–O14 | 3.447 | 1 | 0.047 | 1.96 | 1.48 |
| Xe8–O7 | 3.469 | 1 | 0.045 | 1.98 | 1.49 |
| Xe5–O2 | 3.471 | 1 | 0.045 | 1.98 | 1.49 |
| Xe4–O19 | 3.483 | 1 | 0.043 | 1.99 | 1.50 |
| Xe7–O14 | 3.485 | 1 | 0.043 | 1.99 | 1.50 |
| Xe5–O8 | 3.561 | 1 | 0.037 | 2.03 | 1.53 |
| Xe8–O1 | 3.564 | 1 | 0.037 | 2.03 | 1.53 |
| Xe8–O1 | 3.566 | 1 | 0.037 | 2.03 | 1.53 |
| Xe5–O8 | 3.573 | 1 | 0.037 | 2.04 | 1.54 |
| Xe2–O13 | 3.700 | 1 | 0.028 | 2.11 | 1.59 |
| Xe3–O20 | 3.702 | 1 | 0.028 | 2.11 | 1.59 |
| Xe4–Xe8 | 4.106 | 1 | 0.037 | 2.05 | 2.05 |
| Xe5–Xe7 | 4.107 | 1 | 0.037 | 2.05 | 2.05 |
| Xe1–Xe4 | 4.143 | 1 | 0.035 | 2.07 | 2.07 |
| Xe6–Xe7 | 4.144 | 1 | 0.035 | 2.07 | 2.07 |
| Xe2–Xe8 | 4.204 | 1 | 0.031 | 2.10 | 2.10 |
| Xe3–Xe5 | 4.204 | 1 | 0.031 | 2.10 | 2.10 |
| Xe4–Xe8 | 4.207 | 1 | 0.031 | 2.10 | 2.10 |
| Xe5–Xe7 | 4.208 | 1 | 0.031 | 2.10 | 2.10 |
| Xe6–Xe8 | 4.240 | 1 | 0.029 | 2.12 | 2.12 |
| Xe1–Xe4 | 4.244 | 1 | 0.029 | 2.12 | 2.12 |
| Xe1–Xe5 | 4.244 | 1 | 0.029 | 2.12 | 2.12 |
| Xe1–Xe7 | 4.246 | 1 | 0.029 | 2.12 | 2.12 |
| Xe6–Xe7 | 4.247 | 1 | 0.029 | 2.12 | 2.12 |
| Xe6–Xe8 | 4.247 | 1 | 0.029 | 2.12 | 2.12 |
| Xe1–Xe5 | 4.248 | 1 | 0.029 | 2.12 | 2.12 |
| Xe4–Xe6 | 4.250 | 1 | 0.029 | 2.12 | 2.12 |
| Xe3–Xe6 | 4.296 | 1 | 0.027 | 2.15 | 2.15 |
| Xe1–Xe2 | 4.298 | 1 | 0.027 | 2.15 | 2.15 |
| Xe2–Xe4 | 4.379 | 1 | 0.023 | 2.19 | 2.19 |
| Xe3–Xe7 | 4.381 | 1 | 0.023 | 2.19 | 2.19 |
| Xe3–Xe5 | 4.383 | 1 | 0.023 | 2.19 | 2.19 |
| Xe2–Xe8 | 4.396 | 1 | 0.022 | 2.20 | 2.20 |
| Xe2–Xe6 | 4.530 | 1 | 0.018 | 2.27 | 2.27 |
| Xe1–Xe3 | 4.538 | 1 | 0.018 | 2.27 | 2.27 |
| Xe1–Xe6 | 4.557 | 1 | 0.017 | 2.28 | 2.28 |

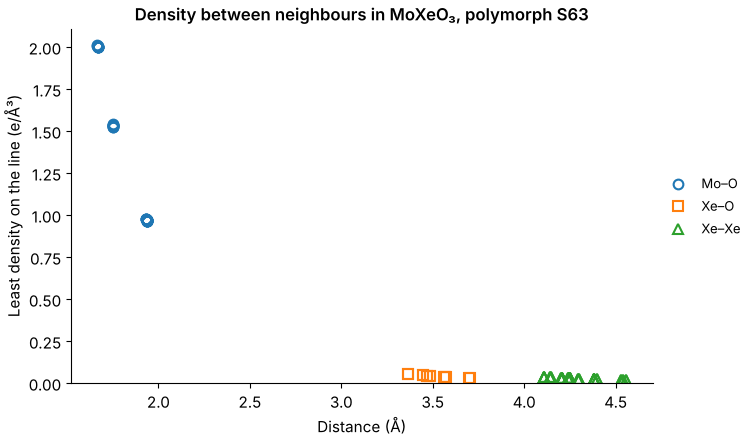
The least electron density on the straight line between each pair of neighbours, against their distance.

This is the density in e/Å³ along the densest contact of each pair of elements, against the share of the way from the first atom to the second.

| Share | Mo–O, 1.67 Å | Xe–O, 3.36 Å | Xe–Xe, 4.11 Å |
| --- | --- | --- | --- |
| 0.15 | 86.8 | 11.1 | 4.24 |
| 0.20 | 22.9 | 2.83 | 1.37 |
| 0.25 | 9.71 | 1.28 | 0.709 |
| 0.30 | 6.58 | 0.748 | 0.364 |
| 0.35 | 4.76 | 0.437 | 0.18 |
| 0.40 | 3.39 | 0.247 | 0.0886 |
| 0.45 | 2.51 | 0.138 | 0.0485 |
| 0.50 | 2.08 | 0.0808 | 0.0374 |
| 0.55 | 2.03 | 0.057 | 0.0486 |
| 0.60 | 2.26 | 0.0608 | 0.0888 |
| 0.65 | 2.76 | 0.103 | 0.18 |
| 0.70 | 3.57 | 0.219 | 0.365 |
| 0.75 | 4.7 | 0.507 | 0.71 |
| 0.80 | 6.08 | 1.22 | 1.37 |
| 0.85 | 8.14 | 2.84 | 4.24 |

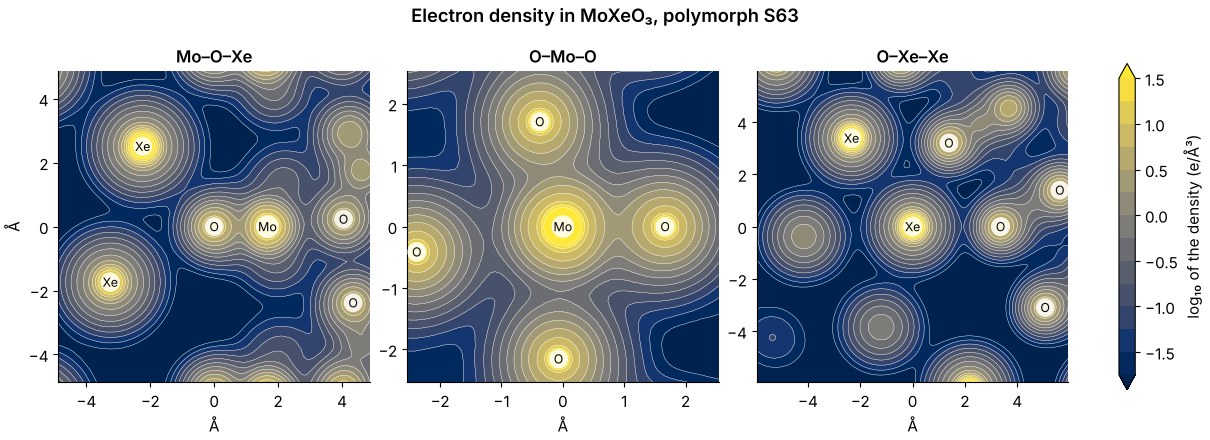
The density of all electrons in planes through Mo–O–Xe, O–Mo–O and O–Xe–Xe, with contours a quarter of a decade apart. Atoms within 0.35 Å of a plane are labelled.

The electron localisation function, ELF, is near 1 where electrons pair, 0.5 in a uniform gas, and near 0 between closed shells. It was found from the smooth valence orbitals on a grid of 32×64×108 points, so it is only qualitative near a nucleus, and means nothing inside the cores. These are its values along the same lines.

| Share | Mo–O | Xe–O | Xe–Xe |
| --- | --- | --- | --- |
| 0.25 | 0.74 | 0.89 | 0.90 |
| 0.30 | 0.75 | 0.90 | 0.86 |
| 0.35 | 0.69 | 0.87 | 0.76 |
| 0.40 | 0.58 | 0.80 | 0.43 |
| 0.45 | 0.47 | 0.57 | 0.08 |
| 0.50 | 0.41 | 0.17 | 0.02 |
| 0.55 | 0.46 | 0.03 | 0.08 |
| 0.60 | 0.61 | 0.03 | 0.43 |
| 0.65 | 0.73 | 0.17 | 0.76 |
| 0.70 | 0.77 | 0.55 | 0.86 |
| 0.75 | 0.74 | 0.79 | 0.90 |

| Pair | Mean ELF where the density is least |
| --- | --- |
| Mo–O | 0.34 |
| Xe–O | 0.02 |
| Xe–Xe | 0.02 |

Its maxima above 0.6 that lie over 0.45 Å from every nucleus mark bonding pairs, lone pairs, or the closed outer shell of an anion or a cation. One this close to a heavy atom can lie inside its core. In a void with almost no density the function is unreliable. Those over 0.5 Å beyond the nearest atom's covalent radius aren't listed. This is the highest beside each site.

| Nearest site | ELF | Fractional position | Distance (Å) | Next nearest | Its distance (Å) |
| --- | --- | --- | --- | --- | --- |
| Xe4 | 0.90 | 0.156 0.938 0.685 | 0.95 | O13 | 3.05 |
| Xe7 | 0.90 | 0.844 0.016 0.315 | 0.93 | O14 | 2.99 |
| Xe8 | 0.90 | 0.969 0.328 0.676 | 0.96 | O1 | 3.06 |
| Xe5 | 0.90 | 0.188 0.766 0.343 | 0.96 | O14 | 3.32 |
| Xe2 | 0.90 | 0.406 0.656 0.639 | 0.96 | O13 | 3.31 |
| Xe1 | 0.90 | 0.750 0.797 0.565 | 0.96 | Xe2 | 3.69 |
| Xe6 | 0.90 | 0.219 0.141 0.435 | 0.95 | Xe7 | 3.52 |
| Xe3 | 0.90 | 0.531 0.344 0.352 | 0.96 | O20 | 3.28 |
| O14 | 0.90 | 0.156 0.891 0.222 | 0.61 | Mo6 | 2.28 |
| O8 | 0.90 | 0.656 0.641 0.222 | 0.62 | Mo4 | 2.29 |
| O7 | 0.90 | 0.812 0.594 0.787 | 0.60 | Mo3 | 2.26 |
| O13 | 0.90 | 0.312 0.812 0.787 | 0.56 | Mo5 | 2.23 |
| O1 | 0.89 | 0.312 0.328 0.787 | 0.54 | Mo1 | 2.21 |
| O19 | 0.89 | 0.781 0.078 0.787 | 0.57 | Mo7 | 2.22 |
| O20 | 0.89 | 0.656 0.172 0.222 | 0.65 | Mo8 | 2.31 |
| O2 | 0.89 | 0.156 0.391 0.222 | 0.65 | Mo2 | 2.32 |
| Mo4 | 0.87 | 0.594 0.594 0.056 | 0.57 | O16 | 1.74 |
| Mo8 | 0.86 | 0.594 0.094 0.056 | 0.54 | O4 | 1.73 |
| Mo2 | 0.86 | 0.094 0.344 0.056 | 0.54 | O10 | 1.74 |
| O4 | 0.86 | 0.344 0.203 0.037 | 0.58 | Mo8 | 2.06 |
| Mo6 | 0.86 | 0.094 0.844 0.056 | 0.58 | O22 | 1.76 |
| O6 | 0.86 | 0.875 0.172 0.019 | 0.60 | Mo7 | 1.77 |
| O3 | 0.86 | 0.188 0.484 0.935 | 0.57 | Mo1 | 1.62 |
| O16 | 0.86 | 0.312 0.750 0.074 | 0.56 | Mo6 | 1.62 |
| O9 | 0.86 | 0.688 0.734 0.944 | 0.59 | Mo3 | 1.62 |
| O23 | 0.86 | 0.094 0.297 0.981 | 0.60 | Mo2 | 1.80 |
| O10 | 0.86 | 0.812 0.500 0.074 | 0.56 | Mo4 | 1.61 |
| O21 | 0.86 | 0.688 0.234 0.935 | 0.57 | Mo7 | 1.63 |
| O11 | 0.86 | 0.062 0.812 0.981 | 0.61 | Mo6 | 1.84 |
| O17 | 0.86 | 0.594 0.047 0.981 | 0.61 | Mo8 | 1.81 |
| O15 | 0.86 | 0.188 0.984 0.935 | 0.57 | Mo5 | 1.64 |
| O5 | 0.86 | 0.594 0.547 0.981 | 0.57 | Mo4 | 1.84 |
| O22 | 0.86 | 0.812 0.000 0.074 | 0.55 | Mo8 | 1.62 |
| O24 | 0.86 | 0.406 0.922 0.028 | 0.57 | Mo5 | 1.88 |
| O18 | 0.86 | 0.906 0.656 0.028 | 0.62 | Mo3 | 1.88 |
| O12 | 0.86 | 0.375 0.422 0.019 | 0.65 | Mo1 | 1.76 |
| Mo7 | 0.86 | 0.906 0.125 0.944 | 0.52 | O15 | 1.64 |
| Mo1 | 0.86 | 0.406 0.375 0.944 | 0.51 | O21 | 1.63 |
| Mo3 | 0.85 | 0.875 0.625 0.954 | 0.62 | O5 | 1.75 |
| Mo5 | 0.85 | 0.375 0.891 0.954 | 0.63 | O24 | 1.79 |

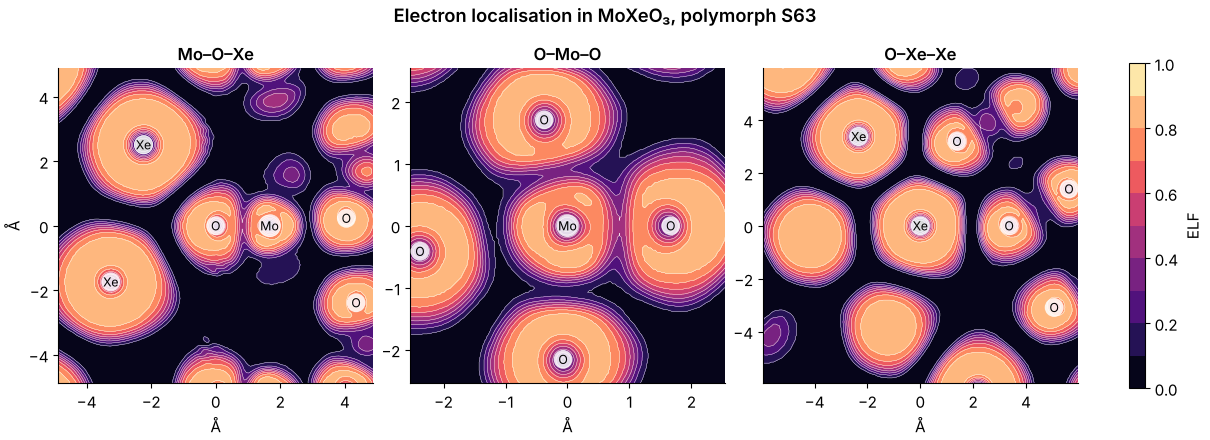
The electron localisation function of the valence electrons in planes through Mo–O–Xe, O–Mo–O and O–Xe–Xe. Atoms within 0.35 Å of a plane are labelled, and values inside their cores mean nothing. Any specks or ragged edges where the density is low are numerical noise.

VASP averages an electron's electrostatic energy in the smooth density over a small sphere round each nucleus. Between atoms of one element, a lower energy tends to bind the core electrons more tightly. It isn't a core level, which also feels exchange and correlation, and the true shape of the atom's own shells inside its sphere. So calculated core levels can split by more or less. These are VASP's values in eV, with the atoms in order of atomic number.

```
 average (electrostatic) potential at core
       1-125.2222       2-125.2279       3-124.9807       4-124.9858       5-125.0535
       6-125.0708       7-125.2230       8-125.2278       9-124.9820      10-124.9833
      11-125.0687      12-125.0563      13-125.2449      14-125.2223      15-124.9894
      16-124.9782      17-125.0405      18-125.0361      19-125.2207      20-125.2484
      21-124.9742      22-124.9883      23-125.0352      24-125.0406      25-115.9257
      26-115.9371      27-115.9338      28-115.9297      29-115.9337      30-115.9391
      31-115.9387      32-115.9351      33 -59.9958      34 -59.9689      35 -59.9707
      36 -60.0096      37 -59.9886      38 -59.9958      39 -60.0100      40 -59.9871
```

| Site | Energy at the core (eV) | Below the element's mean (eV) | Madelung potential of the Bader charges (V) | Of the nominal charges (V) |
| --- | --- | --- | --- | --- |
| Mo1 | -115.926 | -0.01 | -25.50 | -83.85 |
| Mo2 | -115.937 | 0.00 | -25.47 | -85.02 |
| Mo3 | -115.934 | 0.00 | -25.47 | -85.03 |
| Mo4 | -115.930 | 0.00 | -25.49 | -83.85 |
| Mo5 | -115.934 | 0.00 | -25.48 | -85.08 |
| Mo6 | -115.939 | 0.00 | -25.55 | -83.92 |
| Mo7 | -115.939 | 0.00 | -25.56 | -83.91 |
| Mo8 | -115.935 | 0.00 | -25.47 | -85.07 |
| Xe1 | -59.996 | 0.00 | – | +30.18 |
| Xe2 | -59.969 | -0.02 | -2.33 | +15.27 |
| Xe3 | -59.971 | -0.02 | -2.33 | +15.21 |
| Xe4 | -60.010 | +0.02 | -2.29 | +3.52 |
| Xe5 | -59.989 | 0.00 | -2.30 | +5.77 |
| Xe6 | -59.996 | 0.00 | – | +30.18 |
| Xe7 | -60.010 | +0.02 | -2.29 | +3.56 |
| Xe8 | -59.987 | 0.00 | -2.30 | +5.72 |
| O1 | -125.222 | +0.13 | +11.47 | +4.23 |
| O2 | -125.228 | +0.14 | +11.43 | +1.23 |
| O3 | -124.981 | -0.11 | +16.19 | -17.33 |
| O4 | -124.986 | -0.10 | +16.18 | -18.80 |
| O5 | -125.053 | -0.03 | +18.81 | -17.78 |
| O6 | -125.071 | -0.02 | +18.87 | -18.48 |
| O7 | -125.223 | +0.14 | +11.42 | +1.20 |
| O8 | -125.228 | +0.14 | +11.47 | +4.22 |
| O9 | -124.982 | -0.11 | +16.17 | -18.86 |
| O10 | -124.983 | -0.10 | +16.19 | -17.37 |
| O11 | -125.069 | -0.02 | +18.87 | -18.48 |
| O12 | -125.056 | -0.03 | +18.81 | -17.78 |
| O13 | -125.245 | +0.16 | +11.44 | +1.73 |
| O14 | -125.222 | +0.13 | +11.50 | +4.42 |
| O15 | -124.989 | -0.10 | +16.16 | -17.19 |
| O16 | -124.978 | -0.11 | +16.09 | -17.06 |
| O17 | -125.040 | -0.05 | +18.77 | -17.69 |
| O18 | -125.036 | -0.05 | +18.74 | -17.31 |
| O19 | -125.221 | +0.13 | +11.49 | +4.43 |
| O20 | -125.248 | +0.16 | +11.45 | +1.73 |
| O21 | -124.974 | -0.11 | +16.08 | -17.11 |
| O22 | -124.988 | -0.10 | +16.15 | -17.27 |
| O23 | -125.035 | -0.05 | +18.74 | -17.31 |
| O24 | -125.041 | -0.05 | +18.77 | -17.70 |

The Madelung potentials are Ewald sums over point charges at the other nuclei. A higher one binds electrons more tightly, but it leaves out the atom's own charge and the shapes of its neighbours, so it need not follow small shifts. Their energy, E = ½ Σ qV, is -11.54 eV per atom with the Bader charges and -24.54 with the nominal ones.

## Thermal conductivity of the lattice of polymorph S63

The phonons here are calculated in the learned interatomic potential that was used for the structure search.

Phonons carry heat in two ways. Each mode travels as a particle until it is scattered, which gives κ = Σ c·v·v·τ/V from its heat capacity c, group velocity v and lifetime τ. Where branches lie closer together than their widths, heat also passes between them like a wave. That second part, the coherence, comes from the terms of the Green–Kubo formula that join two different branches at one wave vector, each weighted by a Lorentzian of their difference in frequency with the sum of their widths. It is negligible in simple crystals, but its share grows with temperature, and it can dominate in large or soft cells. Both need the modes' widths, and so the cubic part of the energy.

### Polymorph S63

The structure (40 atoms in the primitive cell) is at rest in the potential, and its harmonic constants come from a supercell of 1680 atoms.

#### How anharmonic it is

Six supercells were drawn at each temperature from the harmonic phonons' own distribution of displacements, with zero-point motion and without modes under 0.3 THz. The measure is the rms of the force that the harmonic constants miss, over the rms of the whole force. The test's supercell is smaller than the phonons', and has harmonic constants of its own. Perturbation theory is taken here to be rough where that passes 0.4.

| T (K) | All atoms | O | Mo | Xe |
| --- | --- | --- | --- | --- |
| 100 | 0.187 | 0.181 | 0.193 | 0.419 |
| 300 | 0.312 | 0.299 | 0.303 | 0.774 |
| 600 | 0.475 | 0.455 | 0.451 | 0.862 |

#### Third-order force constants

Each atom of the primitive cell was moved by ±0.03 Å along each axis, together with each atom within 5.87 Å of it, in a supercell of 160 atoms. That took 65,160 supercells. From the force F on a third atom, Φ = −[F(+,+) − F(+,−) − F(−,+) + F(−,−)]/(4h²), where h is the step. The constants were kept for the 47,998 ordered sets of three atoms, the first in the primitive cell, that all lie within that range of one another. They should not depend on the order of the three, and averaging over the orders changed them by 0.23%. They should also sum to zero over any one atom, since moving the whole crystal costs nothing. The cut-off breaks that rule slightly, and restoring it changed them by 0.78%.

#### Widths

A mode decays into two others, or merges with one, at a rate given by the golden rule, and its width is that rate over 2π. The sum runs over a mesh of 108 wave vectors, of which 55 are distinct, with tetrahedra for the conservation of energy. Natural isotopes add a width that doesn't depend on temperature. Widths here are full widths in THz, and a lifetime is τ = 1/(2π × width). These are the optical modes at Γ. The rule fails for a mode that is wider than its frequency, and overstates the isotopes' width in a flat branch. No separate long-range electric term is added to the phonons, so the splitting of longitudinal from transverse optical modes is missing at Γ and rough near it.

| Mode | THz | Width at 100 K | 300 K | 600 K | From isotopes | Lifetime at 300 K (ps) |
| --- | --- | --- | --- | --- | --- | --- |
| 4 | 0.23 | 0.0407 | 0.1235 | overdamped | 0.0000 | 1.29 |
| 5 | 0.43 | 0.0504 | 0.1525 | 0.3052 | 0.0000 | 1.04 |
| 6 | 0.54 | 0.0561 | 0.1701 | 0.3406 | 0.0002 | 0.934 |
| 7 | 0.57 | 0.0880 | 0.2657 | 0.5318 | 0.0001 | 0.599 |
| 8 | 0.58 | 0.0826 | 0.2496 | 0.4995 | 0.0001 | 0.637 |
| 9 | 0.60 | 0.0780 | 0.2354 | 0.4711 | 0.0002 | 0.676 |
| 10 | 0.66 | 0.0548 | 0.1656 | 0.3314 | 0.0001 | 0.961 |
| 11 | 0.70 | 0.1092 | 0.3285 | 0.6572 | 0.0003 | 0.484 |
| 12 | 0.75 | 0.1281 | 0.3851 | overdamped | 0.0005 | 0.413 |
| 13 | 0.76 | 0.1318 | 0.3966 | overdamped | 0.0005 | 0.401 |
| 14 | 0.80 | 0.1174 | 0.3529 | 0.7060 | 0.0001 | 0.451 |
| 15 | 0.91 | 0.0889 | 0.2675 | 0.5352 | 0.0011 | 0.593 |
| 16 | 0.95 | 0.1135 | 0.3423 | 0.6849 | 0.0004 | 0.464 |
| 17 | 0.95 | 0.0945 | 0.2855 | 0.5715 | 0.0004 | 0.557 |
| 18 | 1.02 | 0.1004 | 0.3016 | 0.6033 | 0.0005 | 0.527 |
| 19 | 1.05 | 0.1269 | 0.3809 | 0.7618 | 0.0004 | 0.417 |
| 20 | 1.09 | 0.0601 | 0.1805 | 0.3610 | 0.0006 | 0.879 |
| 21 | 1.20 | 0.0976 | 0.2918 | 0.5836 | 0.0015 | 0.543 |
| 22 | 1.21 | 0.1183 | 0.3540 | 0.7078 | 0.0013 | 0.448 |
| 23 | 1.21 | 0.1008 | 0.3020 | 0.6040 | 0.0011 | 0.525 |
| 24 | 1.29 | 0.2588 | 0.7731 | overdamped | 0.0010 | 0.206 |
| 25 | 1.34 | 0.2500 | 0.7457 | overdamped | 0.0002 | 0.213 |
| 26 | 1.52 | 0.0843 | 0.2515 | 0.5028 | 0.0016 | 0.629 |
| 27 | 1.53 | 0.0709 | 0.2114 | 0.4227 | 0.0029 | 0.742 |
| 28 | 2.00 | 0.0272 | 0.0883 | 0.1796 | 0.0001 | 1.80 |
| 29 | 2.04 | 0.0358 | 0.1140 | 0.2310 | 0.0001 | 1.39 |
| 30 | 2.45 | 0.0407 | 0.1332 | 0.2705 | 0.0001 | 1.19 |
| 31 | 2.45 | 0.0345 | 0.1139 | 0.2315 | 0.0001 | 1.40 |
| 32 | 2.50 | 0.0183 | 0.0591 | 0.1198 | 0.0002 | 2.68 |
| 33 | 3.24 | 0.0185 | 0.0718 | 0.1503 | 0.0008 | 2.19 |
| 34 | 3.30 | 0.0245 | 0.0860 | 0.1770 | 0.0014 | 1.82 |
| 35 | 3.45 | 0.0165 | 0.0650 | 0.1356 | 0.0011 | 2.41 |
| 36 | 3.46 | 0.0349 | 0.1294 | 0.2681 | 0.0011 | 1.22 |
| 37 | 3.50 | 0.0310 | 0.1114 | 0.2294 | 0.0009 | 1.42 |
| 38 | 3.60 | 0.0434 | 0.1586 | 0.3300 | 0.0002 | 1.00 |
| 39 | 3.60 | 0.0428 | 0.1558 | 0.3238 | 0.0003 | 1.02 |
| 40 | 3.83 | 0.0330 | 0.1256 | 0.2610 | 0.0006 | 1.26 |
| 41 | 3.94 | 0.0427 | 0.1549 | 0.3194 | 0.0007 | 1.02 |
| 42 | 3.98 | 0.0407 | 0.1469 | 0.3030 | 0.0006 | 1.08 |
| 43 | 4.06 | 0.0492 | 0.1717 | 0.3527 | 0.0005 | 0.924 |
| 44 | 4.45 | 0.0193 | 0.0786 | 0.1663 | 0.0033 | 1.94 |
| 45 | 4.51 | 0.0233 | 0.0884 | 0.1847 | 0.0051 | 1.70 |
| 46 | 4.55 | 0.0274 | 0.1010 | 0.2101 | 0.0026 | 1.54 |
| 47 | 4.57 | 0.0326 | 0.1154 | 0.2391 | 0.0039 | 1.33 |
| 48 | 4.66 | 0.0295 | 0.1057 | 0.2187 | 0.0096 | 1.38 |
| 49 | 4.94 | 0.0289 | 0.1119 | 0.2332 | 0.0009 | 1.41 |
| 50 | 4.97 | 0.0404 | 0.1462 | 0.3020 | 0.0006 | 1.08 |
| 51 | 5.12 | 0.0328 | 0.1276 | 0.2661 | 0.0002 | 1.25 |
| 52 | 5.14 | 0.0310 | 0.1193 | 0.2488 | 0.0001 | 1.33 |
| 53 | 5.77 | 0.0219 | 0.0940 | 0.1990 | 0.0003 | 1.69 |
| 54 | 5.94 | 0.0234 | 0.0892 | 0.1862 | 0.0005 | 1.78 |
| 55 | 6.27 | 0.0262 | 0.1031 | 0.2170 | 0.0009 | 1.53 |
| 56 | 6.27 | 0.0291 | 0.1121 | 0.2351 | 0.0009 | 1.41 |
| 57 | 6.71 | 0.0529 | 0.1747 | 0.3569 | 0.0005 | 0.908 |
| 58 | 7.05 | 0.0471 | 0.1529 | 0.3144 | 0.0071 | 0.995 |
| 59 | 7.09 | 0.0486 | 0.1601 | 0.3303 | 0.0082 | 0.946 |
| 60 | 7.20 | 0.0798 | 0.2518 | 0.5119 | 0.0016 | 0.628 |
| 61 | 7.38 | 0.0699 | 0.2191 | 0.4483 | 0.0058 | 0.708 |
| 62 | 7.38 | 0.0777 | 0.2408 | 0.4917 | 0.0059 | 0.645 |
| 63 | 7.44 | 0.1326 | 0.3970 | 0.8046 | 0.0130 | 0.388 |
| 64 | 7.44 | 0.1065 | 0.3264 | 0.6654 | 0.0123 | 0.470 |
| 65 | 8.05 | 0.0611 | 0.1979 | 0.4165 | 0.0001 | 0.804 |
| 66 | 8.53 | 0.0436 | 0.1376 | 0.2871 | 0.0006 | 1.15 |
| 67 | 9.13 | 0.1018 | 0.3129 | 0.6481 | 0.0036 | 0.503 |
| 68 | 9.15 | 0.0862 | 0.2732 | 0.5695 | 0.0041 | 0.574 |
| 69 | 9.36 | 0.0476 | 0.1557 | 0.3256 | 0.0055 | 0.988 |
| 70 | 9.37 | 0.0482 | 0.1577 | 0.3297 | 0.0051 | 0.978 |
| 71 | 10.22 | 0.0340 | 0.1066 | 0.2214 | 0.0018 | 1.47 |
| 72 | 10.50 | 0.0982 | 0.3101 | 0.6389 | 0.0037 | 0.507 |
| 73 | 10.52 | 0.1047 | 0.3505 | 0.7294 | 0.0049 | 0.448 |
| 74 | 10.60 | 0.0678 | 0.1986 | 0.4043 | 0.0015 | 0.795 |
| 75 | 10.82 | 0.1027 | 0.3339 | 0.6883 | 0.0123 | 0.460 |
| 76 | 10.84 | 0.1026 | 0.3365 | 0.6941 | 0.0113 | 0.458 |
| 77 | 10.95 | 0.0712 | 0.1833 | 0.3649 | 0.0012 | 0.863 |
| 78 | 11.03 | 0.0629 | 0.1594 | 0.3191 | 0.0012 | 0.991 |
| 79 | 11.06 | 0.0576 | 0.1473 | 0.2957 | 0.0016 | 1.07 |
| 80 | 11.12 | 0.1181 | 0.2758 | 0.5389 | 0.0029 | 0.571 |
| 81 | 11.57 | 0.0772 | 0.2014 | 0.4041 | 0.0028 | 0.779 |
| 82 | 11.58 | 0.0811 | 0.2074 | 0.4136 | 0.0025 | 0.758 |
| 83 | 11.62 | 0.0742 | 0.2269 | 0.4710 | 0.0076 | 0.679 |
| 84 | 11.63 | 0.0697 | 0.2093 | 0.4337 | 0.0063 | 0.738 |
| 85 | 11.85 | 0.0738 | 0.2129 | 0.4336 | 0.0030 | 0.737 |
| 86 | 11.85 | 0.0725 | 0.2079 | 0.4236 | 0.0029 | 0.755 |
| 87 | 11.96 | 0.0461 | 0.1152 | 0.2302 | 0.0018 | 1.36 |
| 88 | 11.96 | 0.0437 | 0.1117 | 0.2241 | 0.0019 | 1.40 |
| 89 | 12.76 | 0.1027 | 0.2534 | 0.5039 | 0.0012 | 0.625 |
| 90 | 12.78 | 0.1143 | 0.2784 | 0.5518 | 0.0012 | 0.569 |
| 91 | 13.25 | 0.0955 | 0.2356 | 0.4717 | 0.0028 | 0.667 |
| 92 | 13.25 | 0.0963 | 0.2390 | 0.4789 | 0.0029 | 0.658 |
| 93 | 13.92 | 0.2458 | 0.5576 | 1.0826 | 0.0010 | 0.285 |
| 94 | 13.94 | 0.2247 | 0.5206 | 1.0150 | 0.0013 | 0.305 |
| 95 | 14.39 | 0.3707 | 0.7963 | 1.5284 | 0.0031 | 0.199 |
| 96 | 15.17 | 0.4890 | 1.0173 | 1.9349 | 0.0005 | 0.156 |
| 97 | 16.33 | 0.2358 | 0.7128 | 1.5156 | 0.0007 | 0.223 |
| 98 | 20.07 | 0.1057 | 0.2470 | 0.4925 | 0.0034 | 0.636 |
| 99 | 20.33 | 0.2516 | 0.4849 | 0.9165 | 0.0031 | 0.326 |
| 100 | 20.34 | 0.2495 | 0.4794 | 0.9044 | 0.0030 | 0.330 |
| 101 | 21.46 | 0.2218 | 0.3971 | 0.7379 | 0.0056 | 0.395 |
| 102 | 21.47 | 0.2378 | 0.4310 | 0.8054 | 0.0055 | 0.365 |
| 103 | 21.90 | 0.2137 | 0.3834 | 0.7131 | 0.0047 | 0.410 |
| 104 | 21.92 | 0.2274 | 0.4015 | 0.7428 | 0.0049 | 0.392 |
| 105 | 24.81 | 0.1954 | 0.3713 | 0.7026 | 0.0000 | 0.429 |
| 106 | 24.94 | 0.1066 | 0.2331 | 0.4579 | 0.0010 | 0.680 |
| 107 | 28.03 | 0.0748 | 0.1326 | 0.2394 | 0.0063 | 1.15 |
| 108 | 28.04 | 0.0759 | 0.1325 | 0.2380 | 0.0065 | 1.14 |
| 109 | 28.54 | 0.0988 | 0.1628 | 0.2850 | 0.0110 | 0.916 |
| 110 | 28.54 | 0.0903 | 0.1509 | 0.2656 | 0.0101 | 0.988 |
| 111 | 29.04 | 0.1087 | 0.1653 | 0.2817 | 0.0318 | 0.808 |
| 112 | 29.04 | 0.1086 | 0.1656 | 0.2826 | 0.0385 | 0.780 |
| 113 | 30.16 | 0.0214 | 0.0334 | 0.0574 | 0.1045 | 1.15 |
| 114 | 30.20 | 0.0236 | 0.0382 | 0.0664 | 0.1328 | 0.931 |
| 115 | 30.42 | 0.0902 | 0.1294 | 0.2152 | 0.0347 | 0.970 |
| 116 | 30.42 | 0.0886 | 0.1261 | 0.2091 | 0.0364 | 0.980 |
| 117 | 30.55 | 0.0245 | 0.0423 | 0.0749 | 0.0398 | 1.94 |
| 118 | 30.59 | 0.0637 | 0.0957 | 0.1617 | 0.0286 | 1.28 |
| 119 | 30.62 | 0.0675 | 0.1020 | 0.1727 | 0.0125 | 1.39 |
| 120 | 30.83 | 0.0089 | 0.0186 | 0.0344 | 0.0374 | 2.85 |

Over the whole mesh at 300 K, with the branches numbered by frequency and the means weighted by heat capacity:

| Branch | Mean THz | Heat capacity (kJ/(m³ K)) | Mean speed (km/s) | Mean width (THz) | Particle conductivity (mW/(m K)) |
| --- | --- | --- | --- | --- | --- |
| 1 | 0.27 | 13.6 | 0.406 | 0.1410 | 3.1 |
| 2 | 0.31 | 14.1 | 0.364 | 0.1529 | 1.6 |
| 3 | 0.37 | 14.1 | 0.448 | 0.1487 | 1.9 |
| 4 | 0.42 | 14.2 | 0.376 | 0.1672 | 1.0 |
| 5 | 0.49 | 14.2 | 0.420 | 0.2010 | 0.9 |
| 6 | 0.54 | 14.2 | 0.393 | 0.2477 | 0.6 |
| 7 | 0.59 | 14.2 | 0.320 | 0.2727 | 0.4 |
| 8 | 0.65 | 14.2 | 0.289 | 0.2876 | 0.3 |
| 9 | 0.69 | 14.2 | 0.257 | 0.3513 | 0.2 |
| 10 | 0.73 | 14.2 | 0.222 | 0.3541 | 0.2 |
| 11 | 0.80 | 14.2 | 0.253 | 0.3641 | 0.2 |
| 12 | 0.84 | 14.2 | 0.326 | 0.3232 | 0.4 |
| 13 | 0.88 | 14.2 | 0.257 | 0.3497 | 0.2 |
| 14 | 0.91 | 14.2 | 0.205 | 0.4053 | 0.1 |
| 15 | 0.97 | 14.2 | 0.248 | 0.3791 | 0.2 |
| 16 | 1.01 | 14.2 | 0.203 | 0.3902 | 0.1 |
| 17 | 1.07 | 14.2 | 0.375 | 0.3528 | 1.3 |
| 18 | 1.11 | 14.2 | 0.330 | 0.3638 | 1.2 |
| 19 | 1.16 | 14.2 | 0.319 | 0.3392 | 0.3 |
| 20 | 1.21 | 14.2 | 0.267 | 0.4054 | 0.3 |
| 21 | 1.25 | 14.2 | 0.200 | 0.4295 | 0.1 |
| 22 | 1.28 | 14.2 | 0.165 | 0.4753 | 0.1 |
| 23 | 1.39 | 14.2 | 0.438 | 0.3891 | 1.3 |
| 24 | 1.48 | 14.2 | 0.440 | 0.3290 | 5.4 |
| 25 | 1.61 | 14.2 | 1.105 | 0.2333 | 13.5 |
| 26 | 1.87 | 14.1 | 1.714 | 0.1451 | 50.9 |
| 27 | 2.02 | 14.1 | 1.843 | 0.1065 | 52.4 |
| 28 | 2.32 | 14.1 | 2.713 | 0.0788 | 115.3 |
| 29 | 2.61 | 14.0 | 1.561 | 0.0876 | 35.1 |
| 30 | 2.81 | 14.0 | 1.722 | 0.0955 | 45.8 |
| 31 | 2.93 | 14.0 | 1.226 | 0.0903 | 17.0 |
| 32 | 3.02 | 14.0 | 1.177 | 0.0972 | 17.2 |
| 33 | 3.15 | 13.9 | 1.222 | 0.0860 | 23.4 |
| 34 | 3.28 | 13.9 | 0.937 | 0.0814 | 14.4 |
| 35 | 3.39 | 13.9 | 1.274 | 0.1100 | 12.6 |
| 36 | 3.52 | 13.9 | 1.181 | 0.1179 | 15.6 |
| 37 | 3.64 | 13.8 | 1.148 | 0.1235 | 12.8 |
| 38 | 3.72 | 13.8 | 0.711 | 0.1290 | 3.5 |
| 39 | 3.81 | 13.8 | 0.735 | 0.1492 | 6.2 |
| 40 | 3.90 | 13.8 | 0.579 | 0.1602 | 4.8 |
| 41 | 4.07 | 13.7 | 1.090 | 0.1321 | 19.1 |
| 42 | 4.20 | 13.7 | 1.038 | 0.1255 | 9.7 |
| 43 | 4.28 | 13.7 | 0.756 | 0.1274 | 6.3 |
| 44 | 4.41 | 13.7 | 0.696 | 0.1094 | 5.6 |
| 45 | 4.50 | 13.6 | 0.590 | 0.1134 | 2.9 |
| 46 | 4.60 | 13.6 | 0.562 | 0.1241 | 2.9 |
| 47 | 4.68 | 13.6 | 0.870 | 0.1255 | 6.5 |
| 48 | 4.78 | 13.6 | 0.813 | 0.1185 | 6.5 |
| 49 | 5.03 | 13.5 | 1.759 | 0.1217 | 24.7 |
| 50 | 5.28 | 13.4 | 2.201 | 0.1174 | 44.0 |
| 51 | 5.63 | 13.3 | 2.078 | 0.1182 | 33.5 |
| 52 | 5.88 | 13.2 | 1.924 | 0.1061 | 41.3 |
| 53 | 6.08 | 13.2 | 1.196 | 0.1056 | 15.4 |
| 54 | 6.25 | 13.1 | 1.453 | 0.1227 | 19.8 |
| 55 | 6.40 | 13.0 | 1.465 | 0.1443 | 17.0 |
| 56 | 6.59 | 13.0 | 1.395 | 0.1420 | 14.5 |
| 57 | 6.81 | 12.9 | 1.606 | 0.1508 | 19.0 |
| 58 | 6.99 | 12.8 | 1.107 | 0.1924 | 6.8 |
| 59 | 7.11 | 12.8 | 0.950 | 0.1907 | 5.7 |
| 60 | 7.18 | 12.8 | 0.758 | 0.1934 | 2.5 |
| 61 | 7.26 | 12.7 | 0.931 | 0.2184 | 3.8 |
| 62 | 7.36 | 12.7 | 0.760 | 0.2251 | 2.8 |
| 63 | 7.46 | 12.7 | 0.841 | 0.2678 | 2.9 |
| 64 | 7.71 | 12.6 | 1.389 | 0.2939 | 6.5 |
| 65 | 8.59 | 12.2 | 1.134 | 0.2207 | 6.6 |
| 66 | 8.76 | 12.1 | 1.277 | 0.2540 | 6.4 |
| 67 | 8.97 | 12.0 | 2.193 | 0.1806 | 31.6 |
| 68 | 9.31 | 11.9 | 2.785 | 0.1789 | 54.9 |
| 69 | 9.61 | 11.7 | 2.138 | 0.2479 | 16.5 |
| 70 | 9.82 | 11.6 | 1.536 | 0.2043 | 10.5 |
| 71 | 9.98 | 11.6 | 1.157 | 0.1953 | 6.4 |
| 72 | 10.15 | 11.5 | 1.235 | 0.3181 | 4.6 |
| 73 | 10.33 | 11.4 | 1.526 | 0.2825 | 8.2 |
| 74 | 10.45 | 11.3 | 1.391 | 0.2515 | 6.2 |
| 75 | 10.60 | 11.3 | 1.046 | 0.2648 | 5.2 |
| 76 | 10.77 | 11.2 | 1.250 | 0.2207 | 7.5 |
| 77 | 10.88 | 11.1 | 0.924 | 0.2209 | 3.4 |
| 78 | 11.10 | 11.0 | 0.616 | 0.2056 | 2.0 |
| 79 | 11.16 | 11.0 | 0.794 | 0.1614 | 3.5 |
| 80 | 11.26 | 10.9 | 0.869 | 0.1948 | 3.2 |
| 81 | 11.46 | 10.8 | 0.989 | 0.1949 | 3.9 |
| 82 | 11.59 | 10.8 | 0.862 | 0.1854 | 2.7 |
| 83 | 11.70 | 10.7 | 0.811 | 0.2050 | 2.6 |
| 84 | 11.79 | 10.7 | 0.836 | 0.1881 | 2.9 |
| 85 | 11.91 | 10.6 | 0.700 | 0.1720 | 2.0 |
| 86 | 11.98 | 10.6 | 0.709 | 0.1645 | 2.4 |
| 87 | 12.10 | 10.5 | 0.642 | 0.1894 | 1.6 |
| 88 | 12.16 | 10.5 | 0.460 | 0.1490 | 1.4 |
| 89 | 12.55 | 10.3 | 1.185 | 0.2297 | 4.2 |
| 90 | 12.87 | 10.1 | 0.935 | 0.2517 | 2.3 |
| 91 | 13.15 | 10.0 | 1.336 | 0.3471 | 4.0 |
| 92 | 13.30 | 9.9 | 1.088 | 0.3859 | 2.2 |
| 93 | 13.70 | 9.7 | 1.764 | 0.4813 | 4.3 |
| 94 | 14.02 | 9.5 | 1.549 | 0.6011 | 3.3 |
| 95 | 14.28 | 9.4 | 0.649 | 0.6767 | 0.5 |
| 96 | 14.66 | 9.2 | 2.136 | 0.8581 | 3.5 |
| 97 | 16.92 | 8.0 | 7.439 | 0.6152 | 69.3 |
| 98 | 19.37 | 6.7 | 6.144 | 0.4966 | 36.8 |
| 99 | 20.30 | 6.3 | 3.418 | 0.3845 | 12.4 |
| 100 | 21.13 | 5.9 | 2.899 | 0.3816 | 8.4 |
| 101 | 21.69 | 5.7 | 3.557 | 0.3969 | 12.2 |
| 102 | 22.04 | 5.5 | 2.496 | 0.3576 | 8.0 |
| 103 | 22.69 | 5.2 | 3.657 | 0.3485 | 14.1 |
| 104 | 23.19 | 5.0 | 5.087 | 0.3381 | 31.0 |
| 105 | 25.44 | 4.2 | 4.615 | 0.2477 | 22.8 |
| 106 | 25.90 | 4.0 | 6.963 | 0.2418 | 61.6 |
| 107 | 27.36 | 3.5 | 5.156 | 0.1808 | 32.3 |
| 108 | 27.93 | 3.3 | 4.549 | 0.1848 | 29.3 |
| 109 | 28.56 | 3.1 | 2.492 | 0.1807 | 7.3 |
| 110 | 28.87 | 3.1 | 1.424 | 0.1809 | 2.4 |
| 111 | 29.06 | 3.0 | 0.740 | 0.1793 | 0.6 |
| 112 | 29.17 | 3.0 | 0.439 | 0.1821 | 0.2 |
| 113 | 30.16 | 2.7 | 0.189 | 0.1504 | 0.0 |
| 114 | 30.20 | 2.7 | 0.190 | 0.1834 | 0.0 |
| 115 | 30.26 | 2.7 | 0.247 | 0.1715 | 0.1 |
| 116 | 30.31 | 2.7 | 0.350 | 0.1598 | 0.2 |
| 117 | 30.39 | 2.6 | 0.350 | 0.1494 | 0.3 |
| 118 | 30.51 | 2.6 | 0.604 | 0.1200 | 0.8 |
| 119 | 30.71 | 2.6 | 0.457 | 0.1305 | 0.3 |
| 120 | 30.85 | 2.5 | 0.344 | 0.1252 | 0.2 |

The heat capacity comes to 1.32 MJ/(m³ K), and the last column to 1.35 W/(m K). The mean mode moves at 1.14 km/s and has a width of 0.23 THz, against a mean spacing between branches of 30.92/120 = 0.26 THz. Weighted by the particle conductivity, the median speed is 3.39 km/s, the median lifetime 1.4 ps and the median mean free path 4.3 nm.

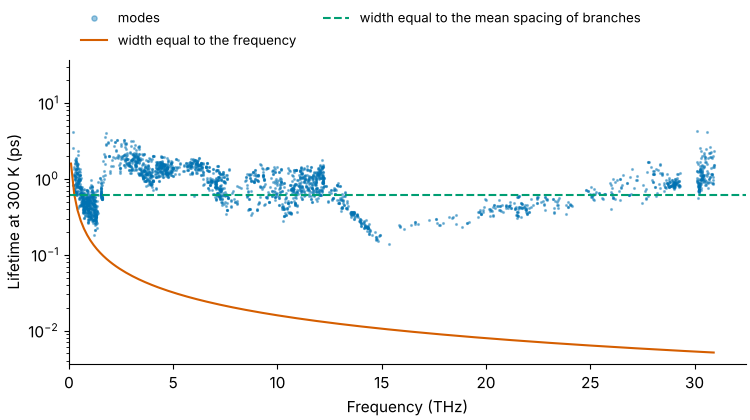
The lifetimes at 300 K of 2,500 modes of S63, picked at random from the mesh's distinct wave vectors. Modes below the dashed line overlap their neighbours, as do some above it where branches crowd. Below the solid line a mode would hardly oscillate, and none of those drawn lies there.

#### The conductivity

Conductivities are in W/(m K). x, y and z are the Cartesian axes in which the conventional cell's unit vectors are a = (1.000, 0.000, −0.002), b = (−0.066, 0.998, 0.019), c = (−0.073, −0.246, 0.967).

| T (K) | xx | yy | zz | yz | xz | xy | Mean as particles | Mean between branches | Mean in total | Width ÷ frequency, capped at 100%, mean by heat capacity |
| --- | --- | --- | --- | --- | --- | --- | --- | --- | --- | --- |
| 50 | 4.179 | 3.947 | 0.058 | 0.070 | −0.005 | 0.607 | 2.634 | 0.094 | 2.728 | 4.5% |
| 100 | 3.724 | 3.601 | 0.053 | 0.065 | −0.001 | 0.535 | 2.260 | 0.199 | 2.459 | 6.3% |
| 150 | 3.126 | 3.089 | 0.058 | 0.056 | 0.001 | 0.519 | 1.837 | 0.254 | 2.091 | 7.8% |
| 200 | 2.783 | 2.776 | 0.065 | 0.050 | 0.001 | 0.452 | 1.595 | 0.280 | 1.875 | 9.3% |
| 300 | 2.443 | 2.436 | 0.083 | 0.043 | 0.000 | 0.246 | 1.353 | 0.301 | 1.654 | 12.3% |
| 400 | 2.206 | 2.191 | 0.100 | 0.037 | −0.002 | 0.094 | 1.190 | 0.308 | 1.499 | 15.2% |
| 500 | 1.998 | 1.978 | 0.114 | 0.033 | −0.002 | 0.012 | 1.051 | 0.312 | 1.363 | 18.0% |
| 600 | 1.817 | 1.796 | 0.128 | 0.029 | −0.001 | −0.029 | 0.933 | 0.314 | 1.247 | 20.5% |
| 750 | 1.597 | 1.578 | 0.145 | 0.024 | −0.001 | −0.054 | 0.790 | 0.317 | 1.107 | 23.3% |
| 900 | 1.430 | 1.413 | 0.161 | 0.020 | 0.000 | −0.061 | 0.680 | 0.321 | 1.001 | 25.2% |

At 300 K the principal values are 0.0820, 2.19 and 2.69, and the terms between branches give 18% of the mean. From 300 to 600 K the mean goes as T to the power −0.41, where particles with a classical heat capacity would give −1. The value at 50 K hangs on few modes, and is the least sure.

With the heat capacity C, the mean conductivity gives the diffusivity κ/C, which sets how fast a change of temperature spreads, and the effusivity √(κC), which sets how much heat a surface takes up.

| T (K) | κ (W/(m K)) | C (MJ/(m³ K)) | Diffusivity (mm²/s) | Effusivity (W √s/(m² K)) |
| --- | --- | --- | --- | --- |
| 100 | 2.46 | 0.776 | 3.17 | 1380 |
| 300 | 1.65 | 1.32 | 1.25 | 1480 |
| 600 | 1.25 | 1.56 | 0.797 | 1400 |

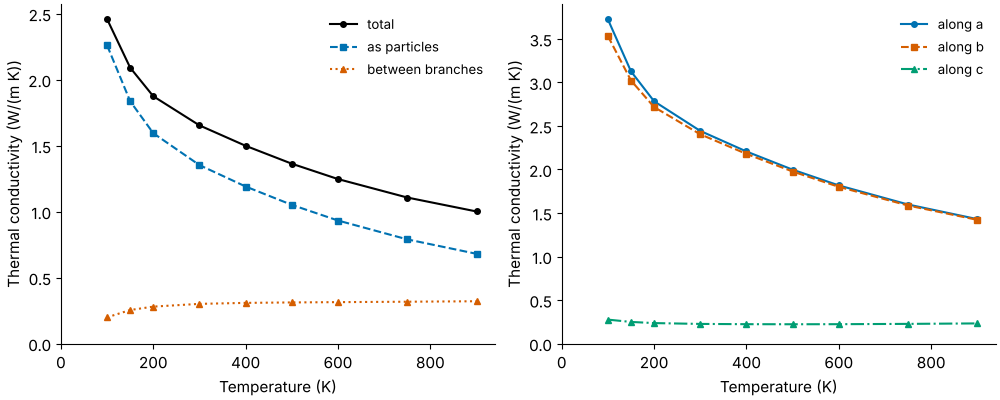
The lattice's thermal conductivity of S63, from the first run (on a mesh, with Lorentzian lines), as the mean over directions with its two parts (left), and in total along the conventional cell's axes (right).

#### Which phonons carry it

| Frequency (THz) | Particle conductivity at 300 K (mW/(m K)) |
| --- | --- |
| 0.00 to 1.55 | 26.1 |
| 1.55 to 3.09 | 348.1 |
| 3.09 to 4.64 | 135.9 |
| 4.64 to 6.19 | 167.5 |
| 6.19 to 7.73 | 100.5 |
| 7.73 to 9.28 | 80.8 |
| 9.28 to 10.82 | 84.1 |
| 10.82 to 12.37 | 35.3 |
| 12.37 to 13.92 | 18.3 |
| 13.92 to 15.46 | 5.4 |
| 15.46 to 17.01 | 10.2 |
| 17.01 to 18.56 | 40.6 |
| 18.56 to 20.10 | 54.7 |
| 20.10 to 21.65 | 28.2 |
| 21.65 to 23.20 | 36.0 |
| 23.20 to 24.74 | 22.5 |
| 24.74 to 26.29 | 54.3 |
| 26.29 to 27.83 | 69.9 |
| 27.83 to 29.38 | 32.4 |
| 29.38 to 30.93 | 1.9 |

| Mean free path up to (nm) | Share of the particle conductivity |
| --- | --- |
| 0.24 | 0.3% |
| 0.48 | 1.2% |
| 0.96 | 5.7% |
| 1.9 | 18.5% |
| 3.9 | 44.2% |
| 7.7 | 74.6% |
| 15 | 98.4% |

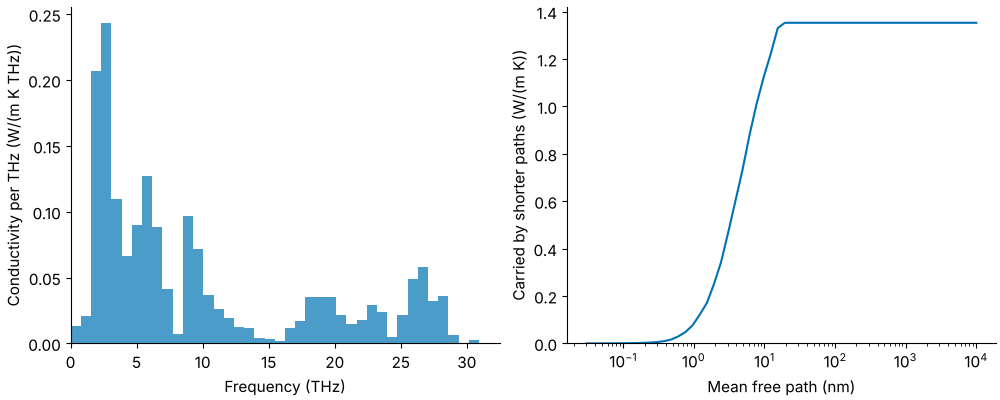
Which phonons of S63 carry the particle part of the conductivity at 300 K, by frequency (left) and accumulated over mean free path (right). Half of it comes from under 6.1 THz, and half from paths shorter than 4.3 nm.

Walls a distance L apart add a rate of about v/L to each mode. This is the mean conductivity with them, taking the terms between branches as unchanged, beside that of an isotopically pure crystal.

| T (K) | Large crystal | L = 10 nm | L = 30 nm | L = 100 nm | L = 1,000 nm | No isotopes |
| --- | --- | --- | --- | --- | --- | --- |
| 100 | 2.46 | 1.07 | 1.61 | 2.08 | 2.41 | 2.52 |
| 300 | 1.65 | 1.22 | 1.46 | 1.58 | 1.65 | 1.67 |
| 600 | 1.25 | 1.06 | 1.17 | 1.22 | 1.24 | 1.26 |

#### Convergence

At 300 K, as means over directions in W/(m K):

| Run | Wave vectors | Range of the constants (Å) | As particles | Between branches | Total |
| --- | --- | --- | --- | --- | --- |
| Main | 108 | 5.87 | 1.353 | 0.301 | 1.654 |
| Coarser mesh | 42 | 5.87 | 1.353 | 0.287 | 1.640 |
| Coarser mesh and shorter range | 42 | 4.81 | 1.355 | 0.287 | 1.642 |

The potential was tested against r²SCAN+rVV10 in a cell of 40 atoms of S63, at rest and with every atom moved at random by about 0.06 Å along each axis, one way and then the opposite way. The part of the forces that changes sign is harmonic, and the part that keeps its sign is anharmonic.

| Part | DFT's rms force (eV/Å) | The potential's over DFT's, by least squares | Rms miss |
| --- | --- | --- | --- |
| Harmonic | 1.8481 | 0.99 | 2% |
| Anharmonic | 0.4475 | 1.00 | 5% |

The runs' differences give an error bar on the mean at 300 K. Where the finer mesh gives more, what a mesh misses is taken to go as its spacing. The particle part goes as the harmonic constants to the power 3.5, over the square of the cubic ones, and the coherence roughly as the root of the harmonic ones. Scaling each set to match DFT's forces gives the last two rows.

| Source | Arithmetic | Change (W/(m K)) |
| --- | --- | --- |
| Mesh, carried on to an endless one | (1.654 − 1.640)/(∛(108/42) − 1) | 0.038 |
| Range of the constants | 1.642 − 1.640 | 0.002 |
| The potential against DFT, in the particle part | 1.353 × (1.00²/0.99^3.5 − 1) | 0.048 |
| The potential against DFT, in the coherence | 0.301 × (1/√0.99 − 1) | 0.002 |

The root of the sum of their squares is 0.061 W/(m K).

A finite mesh misses the longest sound waves, and relaxation times treat collisions that keep the crystal momentum as if they resisted the flow. Both tend to make the value too low, and leaving out four-phonon scattering and defects makes it too high.

### The polymorph's values

At 300 K the mean is 1.65 ± 0.06 W/(m K). That bar is the mean's alone, and covers the mesh and the range of the third-order constants, and the potential's difference from DFT. It doesn't cover the harmonic supercell's size, four-phonon scattering, the shift of frequencies with temperature or defects, which may matter more.

At 300 K S63 conducts 2.44, 2.40 and 0.226 W/(m K) along its conventional axes a, b and c. Half of its particle part comes from mean free paths under 4.3 nm, and grains of 30 nm would bring the mean down to 1.46 W/(m K).

The formula for the coherence counts beating within one layer, chain or molecular unit as flow, even where no force joins that unit to the next. So it can overstate the conductivity across weak bonds, and with it the mean, which the bar doesn't cover. In S63 the modes' widths at 300 K average 12% of their frequencies, counting none as over 100%, and modes wider than their frequency hold 0.0% of the heat capacity. The theory takes the widths to be small, so the value is far rougher than its bar. For these phonons DFT's structure of S63 was relaxed afresh in the learned potential, which changed it by −0.1% in volume and up to 0.75 Å in an atom's place. The phonons are those of the result, which can differ from the search's structure too. With the force constants interpolated between the supercell's own wave vectors, S63 has imaginary modes down to 0.08i THz, which are left out of any sum that meets them. At q = (0, −1/8, −1/8) in the conventional cell's reciprocal axes, interpolation gives 0.08i THz, and a supercell that holds that wave vector gives 0.11 THz. So that mode is an artefact of the interpolation. In S63 47% of the rms force at 600 K isn't harmonic, so its values at that temperature and above are rough. For Xe in S63 42% of the rms force isn't harmonic at 100 K, so that element's motion is rough from there. No separate long-range electric term is added to the phonons, so the splitting of longitudinal from transverse optical modes is missing at Γ and rough near it. The values are for a perfect crystal, and assume that the phase survives at each temperature.

The terms between branches here have Lorentzian lines, which overstate the pairs of modes that lie far apart in frequency. A rough test took the modes as damped oscillators instead, with 16 wave vectors, a small supercell and the widths found before. At 300 K it lowers the mean conductivity of S63 by 1%, or 23% in the worst direction. So the values with Lorentzians are probably too high by about that much, which their bars don't cover.

Further known sources of error: the Lorentzian lines, which overstate the terms between branches.

## Inelastic neutron scattering of polymorph S63

The phonons here are calculated in the learned interatomic potential that was used for the structure search.

A neutron that creates a phonon loses that phonon's energy, so the scattering at each momentum transfer Q maps the spectrum. For one mode of angular frequency ω and eigenvector e, the strength is |Σ b·exp(−Q·U·Q/2)·(Q·e)/√m|²·(n + 1)·ħ/(2ω). Σ runs over the primitive cell's N atoms, b is the natural element's coherent scattering length in pymatgen's table, U the atom's mean square displacement, m its mass and n the mode's occupation. The dynamical matrix is taken at Q with the atoms' positions in its phases, so e already holds the phase factor through which the atoms interfere. S(Q, E) is the sum of the strengths in an energy bin, averaged over the directions of Q, and divided by N and by the bin's width. Modes under 0.1 THz are left out.

### Polymorph S63

The phonons are the learned potential's, from a supercell of 1680 atoms. In each of 40 shells of Q, 0.25 1/Å thick, 100 vectors were drawn at random. The table gives S(Q, E) in thousandths of fm² per meV and atom, averaged over ranges of Q in 1/Å. Empty rows are skipped. Below the optical modes the scattering comes from few of the vectors, and is the least sure. Warming fills the low modes, but its thermal factor also weakens every one-phonon line, so the warm spectrum can lie under the cold one at high energies.

| Energy (meV) | 20 K, Q 0 to 2 | 20 K, Q 2 to 4 | 20 K, Q 4 to 6 | 20 K, Q 6 to 8 | 20 K, Q 8 to 10 | 300 K, Q 2 to 10 |
| --- | --- | --- | --- | --- | --- | --- |
| 0.0 to 2.6 | 17.5 | 97.7 | 233.8 | 392.4 | 428.5 | 558.6 |
| 2.6 to 5.2 | 7.2 | 60.2 | 129.0 | 202.3 | 267.4 | 196.4 |
| 5.2 to 7.8 | 2.1 | 19.0 | 46.8 | 87.7 | 129.1 | 106.2 |
| 7.8 to 10.4 | 1.6 | 17.9 | 49.3 | 77.6 | 113.5 | 99.3 |
| 10.4 to 13.0 | 2.7 | 35.3 | 80.7 | 135.6 | 179.2 | 131.4 |
| 13.0 to 15.6 | 3.6 | 33.5 | 83.9 | 133.7 | 210.4 | 121.2 |
| 15.6 to 18.3 | 3.1 | 23.5 | 70.8 | 106.5 | 163.1 | 84.1 |
| 18.3 to 20.9 | 3.0 | 23.0 | 65.5 | 106.7 | 146.9 | 71.0 |
| 20.9 to 23.5 | 0.4 | 5.6 | 15.1 | 31.7 | 40.6 | 20.6 |
| 23.5 to 26.1 | 1.1 | 14.3 | 31.7 | 62.5 | 84.8 | 36.2 |
| 26.1 to 28.7 | 1.1 | 9.6 | 26.8 | 47.7 | 65.2 | 27.4 |
| 28.7 to 31.3 | 2.2 | 16.5 | 48.1 | 81.0 | 106.4 | 44.2 |
| 31.3 to 33.9 | 0.3 | 2.2 | 6.5 | 10.5 | 12.4 | 6.0 |
| 33.9 to 36.5 | 0.3 | 4.9 | 15.9 | 24.5 | 36.9 | 15.1 |
| 36.5 to 39.1 | 0.6 | 5.8 | 13.8 | 23.3 | 32.6 | 13.6 |
| 39.1 to 41.7 | 1.1 | 8.7 | 18.9 | 38.1 | 51.0 | 20.3 |
| 41.7 to 44.3 | 1.3 | 10.0 | 24.0 | 41.9 | 63.9 | 22.1 |
| 44.3 to 46.9 | 1.6 | 10.9 | 29.7 | 49.6 | 84.2 | 23.6 |
| 46.9 to 49.6 | 2.3 | 12.2 | 31.6 | 55.5 | 71.4 | 23.2 |
| 49.6 to 52.2 | 1.6 | 8.0 | 19.3 | 29.6 | 50.1 | 14.5 |
| 52.2 to 54.8 | 1.1 | 4.7 | 12.0 | 22.0 | 30.9 | 11.1 |
| 54.8 to 57.4 | 0.8 | 3.7 | 10.1 | 18.0 | 22.7 | 7.9 |
| 57.4 to 60.0 | 0.9 | 4.9 | 11.0 | 22.0 | 31.9 | 9.0 |
| 60.0 to 62.6 | 0.1 | 1.0 | 2.5 | 5.3 | 7.5 | 2.1 |
| 62.6 to 65.2 | 0.0 | 0.2 | 0.5 | 0.9 | 0.9 | 0.4 |
| 65.2 to 67.8 | 0.0 | 0.7 | 1.7 | 2.1 | 4.0 | 1.5 |
| 67.8 to 70.4 | 0.1 | 0.4 | 1.2 | 2.0 | 1.8 | 1.0 |
| 70.4 to 73.0 | 0.0 | 0.4 | 0.5 | 1.2 | 2.4 | 0.8 |
| 73.0 to 75.6 | 0.0 | 0.4 | 1.8 | 1.7 | 2.9 | 1.2 |
| 75.6 to 78.2 | 0.0 | 0.5 | 1.0 | 2.1 | 2.2 | 1.1 |
| 78.2 to 80.8 | 0.0 | 0.4 | 0.9 | 1.3 | 2.7 | 0.9 |
| 80.8 to 83.5 | 0.3 | 1.0 | 3.1 | 5.7 | 6.9 | 2.8 |
| 83.5 to 86.1 | 0.2 | 0.8 | 2.6 | 5.4 | 8.3 | 2.7 |
| 86.1 to 88.7 | 0.2 | 1.3 | 3.7 | 7.3 | 8.7 | 3.6 |
| 88.7 to 91.3 | 0.3 | 1.8 | 5.9 | 10.6 | 16.3 | 5.7 |
| 91.3 to 93.9 | 0.2 | 1.1 | 3.1 | 3.9 | 7.7 | 2.5 |
| 93.9 to 96.5 | 0.1 | 0.7 | 2.2 | 3.2 | 4.4 | 1.7 |
| 96.5 to 99.1 | 0.2 | 0.5 | 1.4 | 3.5 | 4.2 | 1.5 |
| 99.1 to 101.7 | 0.1 | 0.3 | 0.6 | 1.7 | 2.0 | 0.7 |
| 101.7 to 104.3 | 0.2 | 0.6 | 1.8 | 2.6 | 5.7 | 1.7 |
| 104.3 to 106.9 | 0.2 | 0.8 | 1.6 | 3.3 | 5.0 | 1.6 |
| 106.9 to 109.5 | 0.1 | 0.7 | 1.2 | 2.5 | 4.6 | 1.3 |
| 109.5 to 112.1 | 0.1 | 0.7 | 1.6 | 2.5 | 3.1 | 1.2 |
| 112.1 to 114.8 | 0.2 | 0.9 | 1.9 | 2.7 | 5.1 | 1.6 |
| 114.8 to 117.4 | 0.2 | 1.0 | 2.8 | 4.7 | 5.6 | 2.2 |
| 117.4 to 120.0 | 0.3 | 2.1 | 4.5 | 9.1 | 15.3 | 4.4 |
| 120.0 to 122.6 | 0.2 | 2.1 | 4.4 | 7.8 | 10.6 | 3.6 |
| 122.6 to 125.2 | 0.5 | 2.7 | 5.9 | 13.0 | 17.8 | 3.8 |
| 125.2 to 127.8 | 1.0 | 4.6 | 10.6 | 20.3 | 29.0 | 6.6 |
| 127.8 to 130.4 | 0.0 | 0.2 | 0.2 | 0.5 | 1.0 | 0.2 |

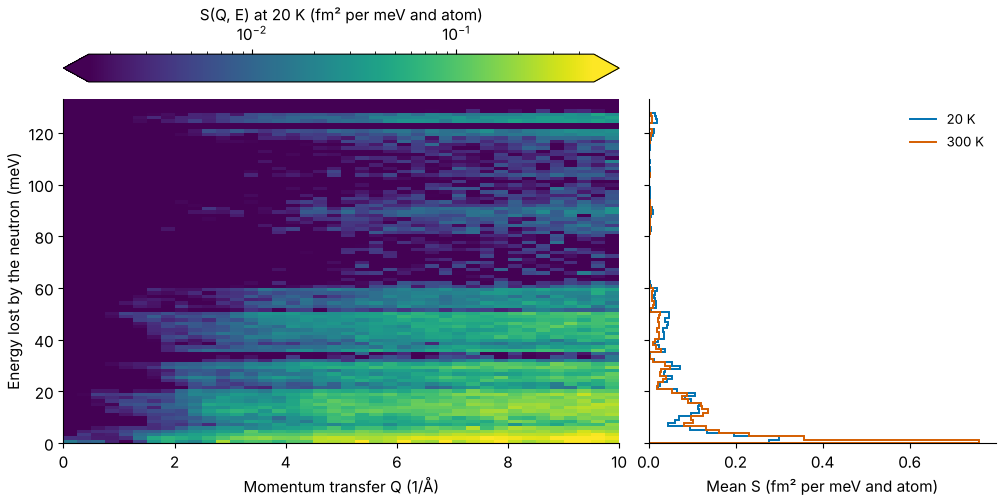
The coherent one-phonon scattering by a powder of S63 at 20 K (left, on a logarithmic scale), and its mean over Q from 2 to 10 1/Å at two temperatures (right). The speckle comes from sampling 100 vectors in each shell of Q.

These are the peaks of the mean spectrum at 20 K. A peak is a bin, 1.30 meV wide, that stands over three combined standard errors above the dip between it and any higher one. The search starts after the first bin that lies wholly above 0.1 THz, and at most the ten highest are listed. The spectrum is highest at 2.0 meV, with S = 0.2996 ±0.0056, but that bin doesn't pass this test, so the table omits it.

| Energy (meV) | THz | S (fm² per meV and atom) | Standard error of S over ten batches of directions |
| --- | --- | --- | --- |
| 12.4 | 3.00 | 0.1171 | ±0.0034 |
| 18.9 | 4.57 | 0.1062 | ±0.0026 |
| 25.4 | 6.15 | 0.0543 | ±0.0020 |
| 29.3 | 7.09 | 0.0714 | ±0.0015 |
| 35.9 | 8.67 | 0.0385 | ±0.0019 |
| 46.3 | 11.19 | 0.0455 | ±0.0012 |
| 50.2 | 12.14 | 0.0480 | ±0.0012 |
| 54.1 | 13.09 | 0.0182 | ±0.0010 |
| 59.3 | 14.35 | 0.0190 | ±0.0011 |
| 124.5 | 30.11 | 0.0197 | ±0.0006 |

### Limits

As a test, six supercells were drawn from the harmonic phonons' own distribution of displacements, with zero-point motion. This is the rms force that the harmonic constants miss in them, as a share of the whole, at the first of 100, 300 and 600 K where it passes 40%. The test's supercell is smaller than the phonons', and has harmonic constants of its own. A large share need not shift an element's mean frequency much.

| T (K) | All atoms of S63 | O | Mo | Xe |
| --- | --- | --- | --- | --- |
| 100 | 19% | 18% | 19% | 42% |
| 600 | 47% | 46% | 45% | 86% |

The bars cover the sampling alone. Incoherent scattering, absorption, scattering by several phonons and the modes' widths are left out, as is which Q and E an instrument can reach. For these phonons DFT's structure of S63 was relaxed afresh in the learned potential, which changed it by −0.1% in volume and up to 0.75 Å in an atom's place. The phonons are those of the result, which can differ from the search's structure too. With the force constants interpolated between the supercell's own wave vectors, S63 has imaginary modes down to 0.08i THz, which are left out of any sum that meets them. At q = (0, −1/8, −1/8) in the conventional cell's reciprocal axes, interpolation gives 0.08i THz, and a supercell that holds that wave vector gives 0.11 THz. So that mode is an artefact of the interpolation. In S63 47% of the rms force at 600 K isn't harmonic, so its values at that temperature and above are rough. For Xe in S63 42% of the rms force isn't harmonic at 100 K, so that element's motion is rough from there. No separate long-range electric term is added to the phonons, so the splitting of longitudinal from transverse optical modes is missing at Γ and rough near it.

## Local structure and the atoms' vibrations of polymorph S63

The phonons here are calculated in the learned interatomic potential that was used for the structure search.

Total scattering and X-ray absorption fine structure see distances between atoms, blurred by vibration. Neighbours tend to move together, so the blur is less than their separate motions would give. For two atoms joined by the unit vector d, the mean square relative displacement is σ² = d·U₁·d + d·U₂·d − 2⟨(d·u₁)(d·u₂)⟩, where U is an atom's own mean square displacement and the last term is summed over all the phonons with their phases.

### Polymorph S63

The phonons are the learned potential's, from a supercell of 1680 atoms and a mesh of 14×6×4 wave vectors. Distances are those of its static structure, with no thermal expansion.

#### Near contacts

Each row is a set of contacts that symmetry makes equal, in the first shell of its two elements. Two elements are listed if their shortest distance is within 1.25 times the larger of their nearest-neighbour distances. A shell ends at the widest gap in their distances that begins within 1.35 times the shortest. σ² is in Å². The last column is the share of the two atoms' separate motion at 300 K that their moving together removes.

| Pair | Length (Å) | In the primitive cell | σ² at 20 K | σ² at 100 K | σ² at 200 K | σ² at 300 K | σ² at 450 K | σ² at 600 K | Correlation |
| --- | --- | --- | --- | --- | --- | --- | --- | --- | --- |
| Mo–O | 1.670 | 2 | 0.0012 | 0.0012 | 0.0012 | 0.0013 | 0.0013 | 0.0015 | 97% |
| Mo–O | 1.670 | 2 | 0.0012 | 0.0012 | 0.0012 | 0.0012 | 0.0013 | 0.0015 | 97% |
| Mo–O | 1.671 | 2 | 0.0012 | 0.0012 | 0.0012 | 0.0013 | 0.0013 | 0.0015 | 97% |
| Mo–O | 1.671 | 2 | 0.0012 | 0.0012 | 0.0012 | 0.0013 | 0.0013 | 0.0015 | 97% |
| Mo–O | 1.733 | 2 | 0.0014 | 0.0014 | 0.0014 | 0.0015 | 0.0016 | 0.0018 | 88% |
| Mo–O | 1.733 | 2 | 0.0014 | 0.0014 | 0.0014 | 0.0015 | 0.0016 | 0.0018 | 88% |
| Mo–O | 1.734 | 2 | 0.0014 | 0.0014 | 0.0014 | 0.0015 | 0.0016 | 0.0018 | 88% |
| Mo–O | 1.734 | 2 | 0.0014 | 0.0014 | 0.0014 | 0.0015 | 0.0016 | 0.0018 | 88% |
| Mo–O | 1.942 | 2 | 0.0021 | 0.0022 | 0.0024 | 0.0028 | 0.0035 | 0.0043 | 82% |
| Mo–O | 1.942 | 2 | 0.0021 | 0.0022 | 0.0024 | 0.0028 | 0.0035 | 0.0043 | 82% |
| Mo–O | 1.943 | 2 | 0.0021 | 0.0022 | 0.0024 | 0.0028 | 0.0035 | 0.0043 | 81% |
| Mo–O | 1.943 | 2 | 0.0021 | 0.0022 | 0.0024 | 0.0028 | 0.0035 | 0.0043 | 81% |
| Mo–O | 1.943 | 2 | 0.0021 | 0.0022 | 0.0024 | 0.0028 | 0.0035 | 0.0043 | 82% |
| Mo–O | 1.944 | 2 | 0.0021 | 0.0022 | 0.0024 | 0.0028 | 0.0035 | 0.0044 | 81% |
| Mo–O | 1.945 | 2 | 0.0021 | 0.0022 | 0.0024 | 0.0028 | 0.0035 | 0.0044 | 81% |
| Mo–O | 1.945 | 2 | 0.0021 | 0.0022 | 0.0024 | 0.0028 | 0.0035 | 0.0044 | 82% |
| Xe–O | 3.418 | 2 | 0.0078 | 0.0202 | 0.0379 | 0.0560 | 0.0834 | 0.1108 | 43% |
| Xe–O | 3.422 | 2 | 0.0085 | 0.0221 | 0.0415 | 0.0614 | 0.0914 | 0.1216 | 44% |
| Xe–O | 3.545 | 2 | 0.0097 | 0.0276 | 0.0526 | 0.0780 | 0.1163 | 0.1547 | 32% |
| Xe–O | 3.546 | 2 | 0.0101 | 0.0277 | 0.0524 | 0.0777 | 0.1158 | 0.1541 | 34% |
| Xe–O | 3.559 | 2 | 0.0105 | 0.0291 | 0.0551 | 0.0816 | 0.1217 | 0.1620 | 32% |
| Xe–O | 3.581 | 2 | 0.0106 | 0.0315 | 0.0602 | 0.0894 | 0.1335 | 0.1776 | 28% |
| Xe–O | 3.673 | 2 | 0.0148 | 0.0504 | 0.0979 | 0.1459 | 0.2181 | 0.2905 | 21% |
| Xe–O | 3.732 | 2 | 0.0131 | 0.0436 | 0.0844 | 0.1258 | 0.1880 | 0.2503 | 17% |
| Xe–O | 3.746 | 2 | 0.0167 | 0.0630 | 0.1234 | 0.1842 | 0.2757 | 0.3672 | 15% |
| Xe–O | 3.818 | 2 | 0.0150 | 0.0510 | 0.0991 | 0.1478 | 0.2209 | 0.2943 | 14% |
| Xe–O | 4.024 | 2 | 0.0164 | 0.0561 | 0.1090 | 0.1626 | 0.2432 | 0.3239 | 4% |
| Xe–O | 4.091 | 2 | 0.0169 | 0.0616 | 0.1204 | 0.1797 | 0.2689 | 0.3582 | 2% |
| Xe–Xe | 4.065 | 2 | 0.0067 | 0.0210 | 0.0411 | 0.0614 | 0.0919 | 0.1224 | 66% |
| Xe–Xe | 4.073 | 2 | 0.0069 | 0.0222 | 0.0435 | 0.0650 | 0.0974 | 0.1298 | 66% |
| Xe–Xe | 4.134 | 2 | 0.0081 | 0.0274 | 0.0538 | 0.0805 | 0.1206 | 0.1607 | 71% |
| Xe–Xe | 4.142 | 2 | 0.0083 | 0.0283 | 0.0558 | 0.0834 | 0.1249 | 0.1665 | 72% |
| Xe–Xe | 4.225 | 2 | 0.0098 | 0.0360 | 0.0711 | 0.1064 | 0.1594 | 0.2125 | 56% |
| Xe–Xe | 4.226 | 2 | 0.0099 | 0.0361 | 0.0713 | 0.1067 | 0.1598 | 0.2130 | 56% |
| Xe–Xe | 4.231 | 2 | 0.0094 | 0.0338 | 0.0666 | 0.0997 | 0.1494 | 0.1991 | 53% |
| Xe–Xe | 4.240 | 2 | 0.0100 | 0.0370 | 0.0731 | 0.1093 | 0.1638 | 0.2184 | 54% |
| Xe–Xe | 4.346 | 2 | 0.0135 | 0.0540 | 0.1071 | 0.1604 | 0.2404 | 0.3205 | 36% |
| Xe–Xe | 4.361 | 2 | 0.0135 | 0.0543 | 0.1078 | 0.1614 | 0.2419 | 0.3225 | 36% |
| Xe–Xe | 4.412 | 2 | 0.0161 | 0.0667 | 0.1324 | 0.1984 | 0.2974 | 0.3965 | 48% |
| Xe–Xe | 4.439 | 2 | 0.0175 | 0.0737 | 0.1464 | 0.2194 | 0.3289 | 0.4384 | 48% |
| Xe–Xe | 4.496 | 2 | 0.0142 | 0.0579 | 0.1148 | 0.1719 | 0.2577 | 0.3436 | 3% |

Where a shell is narrow, a measurement sees its thermal σ² and the static variance of its lengths added together. By kind, and split at any gap of over 0.2 Å, these are:

| Pair | Contacts in the primitive cell | Mean length (Å) | Static variance (Å²) | Thermal σ² at 20 K (Å²) | At 300 K | Range of lengths (Å) | Range of σ² at 300 K |
| --- | --- | --- | --- | --- | --- | --- | --- |
| Mo–O from 1.67 Å | 16 | 1.702 | 0.0010 | 0.0013 | 0.0014 | 1.670 to 1.734 | 0.0012 to 0.0015 |
| Mo–O from 1.94 Å | 16 | 1.943 | 0.0000 | 0.0021 | 0.0028 | 1.942 to 1.945 | 0.0028 to 0.0028 |
| Xe–O from 3.42 Å | 20 | 3.604 | 0.0164 | 0.0117 | 0.1048 | 3.418 to 3.818 | 0.0560 to 0.1842 |
| Xe–O from 4.02 Å | 4 | 4.058 | 0.0011 | 0.0166 | 0.1711 | 4.024 to 4.091 | 0.1626 to 0.1797 |
| Xe–Xe | 26 | 4.261 | 0.0181 | 0.0111 | 0.1249 | 4.065 to 4.496 | 0.0614 to 0.2194 |

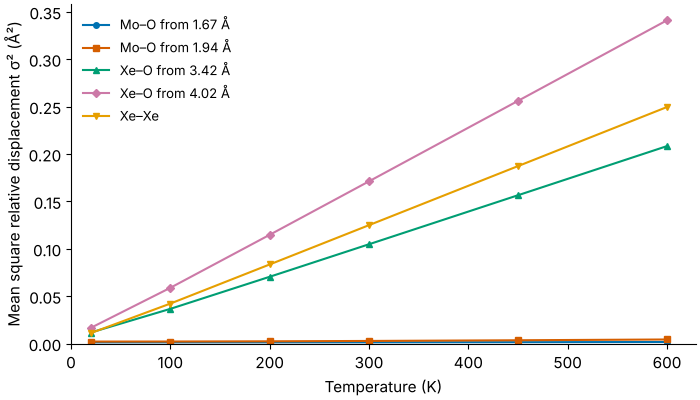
The mean σ² of each kind of near contact in S63. A stiff bond has a small value that rises slowly.

#### Pair distribution

Every pair within 13.5 Å adds a Gaussian of variance σ² at its distance. With ρᵢⱼ(r) the pairs of two elements per Å and per atom, each counted from both of its atoms, ρ the atoms per Å³ and w an element's weight, G(r) = Σ wᵢ·wⱼ·ρᵢⱼ(r)/(⟨w⟩²·r) − 4πr·ρ. Here ρ = 1/24.257. For X-rays w is taken as the atomic number, and for neutrons it is the natural element's scattering length in pymatgen's table. At 300 K, in 1/Å²:

| r (Å) | X-rays | neutrons |
| --- | --- | --- |
| 1.20 | −0.62 | −0.62 |
| 1.30 | −0.67 | −0.67 |
| 1.40 | −0.73 | −0.73 |
| 1.50 | −0.78 | −0.78 |
| 1.60 | −0.60 | −0.37 |
| 1.70 | 1.18 | 3.21 |
| 1.80 | −0.58 | −0.24 |
| 1.90 | 0.34 | 1.64 |
| 2.00 | −0.04 | 0.94 |
| 2.10 | −0.89 | −0.71 |
| 2.20 | −0.37 | 0.38 |
| 2.30 | −0.46 | 0.26 |
| 2.40 | −0.91 | −0.44 |
| 2.50 | −1.11 | −0.07 |
| 2.60 | −1.02 | 1.52 |
| 2.70 | −0.93 | 2.72 |
| 2.80 | −0.99 | 2.60 |
| 2.90 | −1.17 | 1.25 |
| 3.00 | −1.34 | −0.17 |
| 3.10 | −1.43 | −0.91 |
| 3.20 | −1.43 | −1.18 |
| 3.30 | −1.04 | −1.05 |
| 3.40 | 0.65 | −0.10 |
| 3.50 | 0.36 | 0.17 |
| 3.60 | 0.23 | 0.53 |
| 3.70 | 1.47 | 1.17 |
| 3.80 | 0.20 | 0.33 |
| 3.90 | 1.96 | 2.05 |
| 4.00 | 2.59 | 3.21 |
| 4.10 | 1.79 | 2.32 |
| 4.20 | 1.28 | 1.15 |
| 4.30 | 1.26 | 1.24 |
| 4.40 | 0.85 | 0.89 |
| 4.50 | 0.35 | 0.47 |
| 4.60 | 0.94 | 1.72 |
| 4.70 | 1.52 | 2.69 |
| 4.80 | 0.89 | 2.15 |
| 4.90 | 0.08 | 1.02 |
| 5.00 | −0.55 | −0.04 |
| 5.10 | −0.93 | −0.59 |
| 5.20 | −0.99 | −0.67 |
| 5.30 | 0.00 | 0.25 |
| 5.40 | 1.04 | 1.25 |
| 5.50 | 0.11 | 0.99 |
| 5.60 | −0.03 | 0.89 |
| 5.70 | 0.16 | 0.64 |
| 5.80 | −0.64 | 0.36 |
| 5.90 | −1.12 | 0.27 |
| 6.00 | −1.07 | 0.32 |
| 6.10 | −0.81 | 0.55 |
| 6.20 | −0.10 | 0.75 |
| 6.30 | −0.29 | 0.48 |
| 6.40 | −0.95 | −0.12 |
| 6.50 | −0.94 | −0.36 |
| 6.60 | −0.74 | −0.26 |
| 6.70 | −0.73 | −0.56 |
| 6.80 | −0.77 | −1.02 |
| 6.90 | −0.30 | −0.67 |
| 7.00 | 0.61 | 0.71 |
| 7.10 | 0.66 | 1.50 |
| 7.20 | 0.21 | 1.37 |
| 7.30 | 0.32 | 1.05 |
| 7.40 | 0.36 | 0.44 |
| 7.50 | −0.21 | −0.46 |
| 7.60 | 0.08 | −0.30 |
| 7.70 | 0.99 | 0.68 |
| 7.80 | 1.32 | 1.10 |
| 7.90 | 1.22 | 0.83 |
| 8.00 | 0.51 | 0.03 |

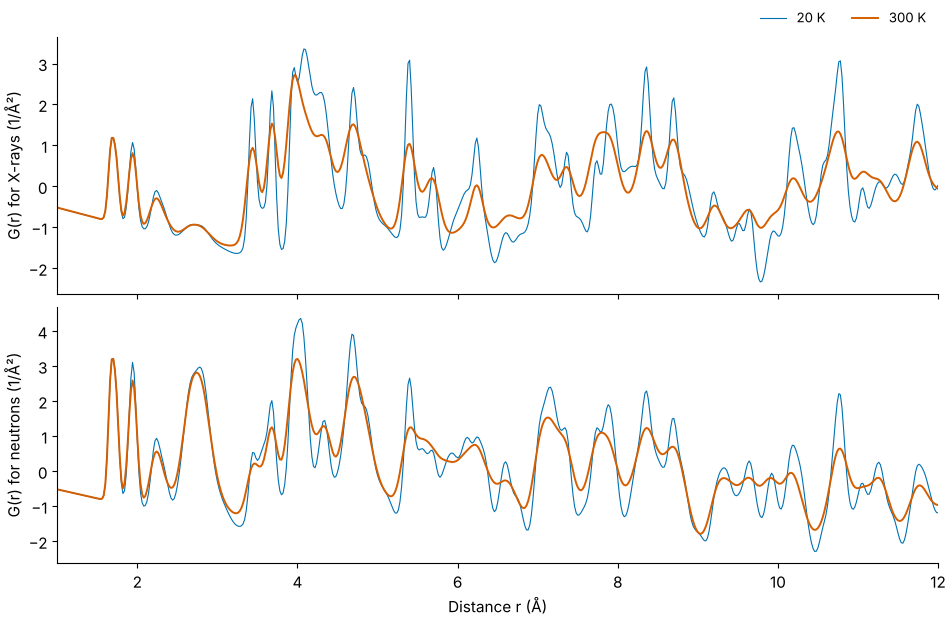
The reduced pair distribution function of S63 at 20 and 300 K, weighted for X-rays and for neutrons. The peaks' widths come from harmonic vibration alone, with no instrument's blur.

#### Kinetic energies and isotopes

An atom's kinetic energy K is half of its share of every mode's energy, and its mean force constant is its mass times its mean square angular frequency. K exceeds the classical 3kT/2 by an amount that, when hot, goes as the force constant over the mass, so among one element's sites the stiffest draws the heavy isotopes most. Modes too soft to count elsewhere are given their classical energy here. For a nominal isotope one unit heavier than the element's mean mass m, whether or not it has one, ln β = (K/kT − 3/2)/(m + 1), to first order in the mass. For the first site below at 300 K that is (57.696/25.852 − 1.5)/(16.00 + 1) = 43.05×10⁻³. Between two phases at equilibrium the difference of their 1000 ln β is the vibrational part of the fractionation, per thousand. In the heaviest elements the nucleus's size matters more.

| Element | Atoms | Nearest neighbour (Å) | K at 20 K (meV) | K at 300 K | K at 600 K | Force constant (N/m) | 1000 ln β at 300 K | At 600 K |
| --- | --- | --- | --- | --- | --- | --- | --- | --- |
| O | 2 | 1.670 | 40.676 | 57.696 | 88.849 | 310 | 43.05 | 12.85 |
| O | 2 | 1.671 | 40.608 | 57.668 | 88.833 | 310 | 42.98 | 12.83 |
| O | 2 | 1.734 | 43.325 | 57.536 | 88.409 | 293 | 42.69 | 12.35 |
| O | 2 | 1.733 | 43.448 | 57.617 | 88.459 | 295 | 42.87 | 12.41 |
| O | 2 | 1.942 | 42.988 | 55.418 | 86.736 | 242 | 37.86 | 10.44 |
| O | 2 | 1.942 | 43.290 | 55.605 | 86.843 | 245 | 38.29 | 10.57 |
| O | 2 | 1.670 | 40.688 | 57.776 | 88.913 | 312 | 43.23 | 12.92 |
| O | 2 | 1.671 | 40.552 | 57.645 | 88.821 | 309 | 42.93 | 12.82 |
| O | 2 | 1.733 | 43.404 | 57.579 | 88.434 | 294 | 42.78 | 12.38 |
| O | 2 | 1.734 | 43.278 | 57.496 | 88.382 | 293 | 42.59 | 12.32 |
| O | 2 | 1.943 | 43.146 | 55.502 | 86.783 | 243 | 38.06 | 10.50 |
| O | 2 | 1.943 | 42.873 | 55.348 | 86.697 | 241 | 37.70 | 10.40 |
| Mo | 2 | 1.670 | 26.175 | 47.469 | 82.466 | 788 | 3.47 | 0.98 |
| Mo | 2 | 1.671 | 26.212 | 47.494 | 82.481 | 791 | 3.48 | 0.98 |
| Mo | 2 | 1.670 | 26.301 | 47.510 | 82.491 | 793 | 3.48 | 0.98 |
| Mo | 2 | 1.671 | 26.189 | 47.469 | 82.467 | 788 | 3.47 | 0.98 |
| Xe | 2 | 4.134 | 3.393 | 38.838 | 77.586 | 6 | 0.02 | 0.00 |
| Xe | 2 | 3.422 | 3.528 | 38.850 | 77.592 | 7 | 0.02 | 0.01 |
| Xe | 2 | 3.418 | 3.608 | 38.856 | 77.595 | 8 | 0.02 | 0.01 |
| Xe | 2 | 3.545 | 3.937 | 38.884 | 77.609 | 11 | 0.03 | 0.01 |

### Limits

As a test, six supercells were drawn from the harmonic phonons' own distribution of displacements, with zero-point motion. This is the rms force that the harmonic constants miss in them, as a share of the whole, at the first of 100, 300 and 600 K where it passes 40%. The test's supercell is smaller than the phonons', and has harmonic constants of its own. A large share need not shift an element's mean frequency much.

| T (K) | All atoms of S63 | O | Mo | Xe |
| --- | --- | --- | --- | --- |
| 100 | 19% | 18% | 19% | 42% |
| 600 | 47% | 46% | 45% | 86% |

The motion is harmonic, so the peaks are symmetric. These values have no error bar of their own. For these phonons DFT's structure of S63 was relaxed afresh in the learned potential, which changed it by −0.1% in volume and up to 0.75 Å in an atom's place. The phonons are those of the result, which can differ from the search's structure too. With the force constants interpolated between the supercell's own wave vectors, S63 has imaginary modes down to 0.08i THz, which are left out of any sum that meets them. At q = (0, −1/8, −1/8) in the conventional cell's reciprocal axes, interpolation gives 0.08i THz, and a supercell that holds that wave vector gives 0.11 THz. So that mode is an artefact of the interpolation. In S63 47% of the rms force at 600 K isn't harmonic, so its values at that temperature and above are rough. For Xe in S63 42% of the rms force isn't harmonic at 100 K, so that element's motion is rough from there. No separate long-range electric term is added to the phonons, so the splitting of longitudinal from transverse optical modes is missing at Γ and rough near it. The list of Mo–O contacts stops at a gap after 1.945 Å. The next, at 2.217 Å, is still a close one, so the count doesn't give the coordination number. A shell ends at the widest gap in its distances that begins within 1.35 times the shortest. For loose contacts a small change of structure can move that end far, so their counts and means can't be compared between polymorphs. The Xe–O contacts stop at 4.091 Å, and the next is at 4.540 Å. The Xe–Xe contacts stop at 4.496 Å, and the next is at 5.388 Å.

## Optical properties of MoXeO3 in polymorph S63

It is one ordered structure, in space group P1.

#### Set-up

The cell has 40 atoms, and these vectors in Å, which fix the axes x, y and z and all fractional coordinates: a₁ = (5.3388, 0.0289, 0.0068); a₂ = (-0.6506, 10.6593, -0.0268); a₃ = (-1.2077, -4.5563, 17.0642). The ground state is that of r²SCAN+rVV10 in VASP, at 600 eV on a 3×2×1 mesh, with 320 valence electrons.

```
       N       E                     dE             d eps       ncg     rms          rms(c)
DAV:   1    -0.605011528618E+03   -0.60501E+03   -0.84521E+00  2300   0.154E+01    0.582E+00
DAV:   2    -0.604552074134E+03    0.45945E+00   -0.33663E+00  2608   0.140E+01    0.495E+00
DAV:   3    -0.604234679700E+03    0.31739E+00   -0.53497E-01  2576   0.565E+00    0.121E+00
DAV:   4    -0.604242690538E+03   -0.80108E-02   -0.14072E-01  2312   0.149E+00    0.469E-01
DAV:   5    -0.604243568534E+03   -0.87800E-03   -0.74234E-03  2464   0.511E-01    0.221E-01
DAV:   6    -0.604243658853E+03   -0.90319E-04   -0.12719E-03  2320   0.209E-01    0.803E-02
DAV:   7    -0.604243714916E+03   -0.56063E-04   -0.36936E-04  2352   0.126E-01    0.342E-02
DAV:   8    -0.604243746456E+03   -0.31540E-04   -0.48496E-05  1520   0.577E-02    0.192E-02
DAV:   9    -0.604243761659E+03   -0.15203E-04   -0.21320E-05  1160   0.277E-02    0.700E-03
DAV:  10    -0.604243765630E+03   -0.39708E-05   -0.89212E-06  1000   0.189E-02
   1 F= -.60424377E+03 E0= -.60424377E+03  d E =-.985446E-61
```

Its density was then held while many empty bands were found on other meshes. ε₂ is the sum of the squared dipoles of all the vertical transitions at each energy, integrated by tetrahedra, and ε₁ follows from it by the Kramers–Kronig relation. This treats electrons and holes as independent, so it has no excitons, no local fields and no transitions that need a phonon. These are the optical run's main settings.

```
ENCUT = 600
NBANDS = 432
ISMEAR = -5
SIGMA = 0.03
METAGGA = R2SCAN
LUSE_VDW = True
BPARAM = 11.95
CPARAM = 0.0093
ICHARG = 11
LOPTICS = True
OMEGAMAX = 120
NEDOS = 12001
CSHIFT = 1e-06
```

#### Convergence

On the 2×2×2 mesh VASP's real part begins with the static tensor:

```
  frequency dependent      REAL DIELECTRIC FUNCTION (independent particle, no local field effects) density-density
     E(ev)        X           Y           Z          XY          YZ          ZX
    0.000000    3.755821    3.706422    3.694811   -0.121322   -0.182808    0.192684
```

On the 4×2×2 mesh VASP's real part begins with the static tensor:

```
  frequency dependent      REAL DIELECTRIC FUNCTION (independent particle, no local field effects) density-density
     E(ev)        X           Y           Z          XY          YZ          ZX
    0.000000    3.732191    3.722941    3.694815   -0.124640   -0.183975    0.193523
```

| Mesh | Distinct points | Bands | Complete to (eV) | Least direct gap (eV) | ε₁(0) along x | Along y | Along z | Mean |
| --- | --- | --- | --- | --- | --- | --- | --- | --- |
| 2×2×2 | 8 | 432 | 25.12 | 1.472 | 3.756 | 3.706 | 3.695 | 3.719 |
| 4×2×2 | 12 | 432 | 25.07 | 1.472 | 3.732 | 3.723 | 3.695 | 3.717 |

A run is complete up to its top band's lowest level, measured from the valence top. VASP rounds the number of bands up to suit its processors, so two meshes can have unlike numbers. The finer mesh is the one used from here on. As a check, the static limit was also summed directly from the dipoles at the mesh's points, as ε = 1 + (8π e²/V) Σ w r²/ΔE, where r² is the squared dipole as a mean over x, y and z, with e² = 14.400 eV Å, V = 970.87 Å³ and w each point's weight with its spins. That gives 3.717, against 3.717 from VASP. Up to 23 eV, where both runs are complete, this sum is 3.662 on the coarser mesh and 3.646 on the finer. The table shows how this sum and the oscillator strengths build up with the transitions' energy.

| Up to (eV) | ε₁(0) so far | Electrons' worth of strength |
| --- | --- | --- |
| 2 | 1.002 | 0.00 |
| 3 | 1.014 | 0.06 |
| 4 | 1.257 | 2.40 |
| 5 | 1.721 | 9.11 |
| 6 | 2.047 | 15.77 |
| 7 | 2.223 | 20.91 |
| 8 | 2.403 | 28.16 |
| 9 | 2.638 | 40.10 |
| 10 | 2.874 | 55.01 |
| 12 | 3.223 | 84.13 |
| 14 | 3.383 | 102.93 |
| 16 | 3.471 | 116.78 |
| 18 | 3.534 | 129.56 |
| 20 | 3.582 | 141.70 |
| 22 | 3.630 | 156.55 |
| 24 | 3.658 | 167.19 |
| 26 | 3.679 | 176.26 |
| 28 | 3.689 | 181.35 |
| 30 | 3.693 | 183.70 |
| all | 3.717 | 213.61 |

A complete set of bands would give about the cell's 320 electrons, so 106 are missing, all in transitions above 25.07 eV. One electron's strength at the energy ΔE adds (4π e² ħ²/mV)/ΔE² = 1.42 eV²/ΔE² to the static permittivity. So the permittivity here is too low, by at most 106 × 1.42/25.07² = 0.24, and by less as far as those transitions lie higher.

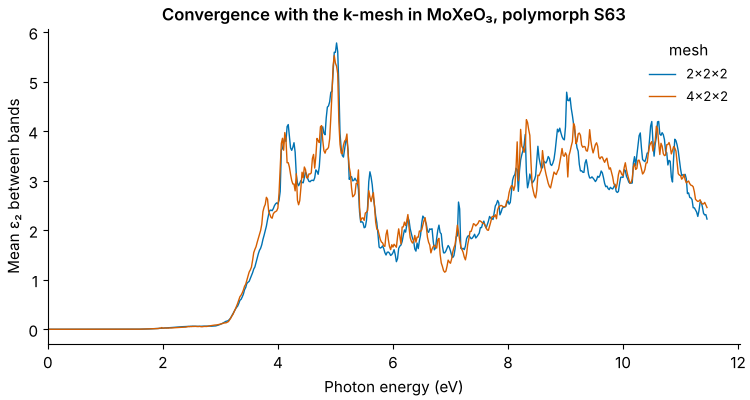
The mean ε₂ of transitions between bands on each k-mesh, as calculated, with no shift and no further smoothing.

#### The gap

The band edges were sought on the finer mesh and in a further run at the held density, at Γ and at the band edges' own points. These are VASP's levels in eV round the gap, where the edges and the least direct gap lie.

```
 k-point     1 :       0.0000    0.0000    0.5000
  band No.  band energies     occupation
    159      -1.4544      2.00000
    160      -1.3759      2.00000
    161       0.0965      0.00000
    162       0.1052      0.00000
```

So r²SCAN+rVV10 has the valence top at (0, 0, 0.5) and the conduction bottom at (0, 0, 0.5), and its gap is 0.0965 − (-1.3759) = 1.472 eV. The least direct gap is 1.472 eV, at (0, 0, 0.5).

A semilocal functional tends to make gaps too narrow, so the levels were calculated again in the hybrid HSE06. A gap needs fewer k-points than a spectrum does. It was run at 500 eV on a 3×2×1 mesh, with the band edges' own points added at no weight where the mesh lacks them. r²SCAN was run first with the same settings and no rVV10, to give the starting orbitals and a gap to compare with.

```
 k-point     5 :       0.0000    0.0000    0.5000
  band No.  band energies     occupation
    159      -1.4456      2.00000
    160      -1.3683      2.00000
    161       0.1002      0.00000
    162       0.1092      0.00000
 k-point     1 :       0.0000    0.0000    0.0000
  band No.  band energies     occupation
    159      -1.4441      2.00000
    160      -1.3693      2.00000
    161       0.1001      0.00000
    162       0.1092      0.00000
```

Its gap is 0.1001 − (-1.3683) = 1.468 eV, and its least direct gap among these few points 1.468 eV. The hybrid then took these settings and cycles.

```
ENCUT = 500
NBANDS = 192
GGA = PE
LHFCALC = True
HFSCREEN = 0.20787
PRECFOCK = Fast
```

```
       N       E                     dE             d eps       ncg     rms          rms(c)
DAV:   1    -0.335286152182E+03   -0.33529E+03   -0.76354E+00  2608   0.122E+01    0.621E+00
DAV:   2    -0.335292112194E+03   -0.59600E-02   -0.30908E-01  3040   0.361E+00    0.458E+00
DAV:   3    -0.335259275987E+03    0.32836E-01   -0.61031E-02  3024   0.116E+00    0.343E+00
DAV:   4    -0.335251087948E+03    0.81880E-02   -0.17860E-02  2960   0.613E-01    0.254E+00
DAV:   5    -0.335245909229E+03    0.51787E-02   -0.83722E-03  2448   0.424E-01    0.187E+00
DAV:   6    -0.335244368769E+03    0.15405E-02   -0.32510E-03  1856   0.247E-01    0.138E+00
DAV:   7    -0.335243616028E+03    0.75274E-03   -0.71794E-04  1392   0.153E-01    0.103E+00
DAV:   8    -0.335243306461E+03    0.30957E-03   -0.79593E-04  1200   0.978E-02
   1 F= -.33524331E+03 E0= -.33524331E+03  d E =-.370356E-31
```

These are its levels at every point that was run.

```
 k-point     1 :       0.0000    0.0000    0.0000
  band No.  band energies     occupation
    159      -1.9234      2.00000
    160      -1.8483      2.00000
    161       0.3624      0.00000
    162       0.3704      0.00000
 k-point     2 :       0.3333    0.0000    0.0000
  band No.  band energies     occupation
    159      -1.9760      2.00000
    160      -1.9022      2.00000
    161       1.0633      0.00000
    162       1.1098      0.00000
 k-point     3 :       0.0000    0.5000    0.0000
  band No.  band energies     occupation
    159      -1.9714      2.00000
    160      -1.9666      2.00000
    161       0.7885      0.00000
    162       0.8105      0.00000
 k-point     4 :       0.3333    0.5000    0.0000
  band No.  band energies     occupation
    159      -1.9154      2.00000
    160      -1.9012      2.00000
    161       0.8290      0.00000
    162       1.0854      0.00000
 k-point     5 :       0.0000    0.0000    0.5000
  band No.  band energies     occupation
    159      -1.9247      2.00000
    160      -1.8474      2.00000
    161       0.3623      0.00000
    162       0.3705      0.00000
```

The valence top lies at (0, 0, 0.5) and the conduction bottom at (0, 0, 0.5), so the gap is 0.3623 − (-1.8474) = 2.210 eV. Among these points the least direct gap is 2.210 eV, at (0, 0, 0.5). At the same settings the hybrid thus changes the gap by +0.741 eV. Those settings, with no rVV10, a lower cutoff and fewer points, take the gap from r²SCAN+rVV10's 1.472 to 1.468 eV, which no error bar here covers. Against the gap of the spectrum's own bands, HSE06's lies 2.2097 − 1.4724 = 0.7373 eV higher. Moving all their empty levels up by that puts their least direct gap at 1.472 + 0.737 = 2.21 eV.

For an error bar both were run again on a 2×1×1 mesh. First r²SCAN, then HSE06:

```
 k-point     3 :       0.0000    0.0000    0.5000
  band No.  band energies     occupation
    159      -1.4466      2.00000
    160      -1.3690      2.00000
    161       0.1043      0.00000
    162       0.1134      0.00000
 k-point     1 :       0.0000    0.0000    0.0000
  band No.  band energies     occupation
    159      -1.4451      2.00000
    160      -1.3700      2.00000
    161       0.1042      0.00000
    162       0.1135      0.00000
```

```
 k-point     1 :       0.0000    0.0000    0.0000
  band No.  band energies     occupation
    159      -1.9272      2.00000
    160      -1.8522      2.00000
    161       0.3826      0.00000
    162       0.3895      0.00000
 k-point     3 :       0.0000    0.0000    0.5000
  band No.  band energies     occupation
    159      -1.9308      2.00000
    160      -1.8536      2.00000
    161       0.3825      0.00000
    162       0.3896      0.00000
```

Here the gaps are 0.1042 − (-1.3690) = 1.473 eV and 0.3825 − (-1.8522) = 2.235 eV, so the hybrid's change is +0.762 eV. HSE06's gaps on the two meshes differ by |2.2097 − 2.2347| = 0.0250 eV.

Heavy atoms' orbitals make up part of the band edges, so r²SCAN was also run with spinors and spin–orbit coupling, self-consistently on a 2×1×1 mesh with the band edges' own points added. Without the coupling it gave edges that are already printed above. These are the edges with it, where each level holds one electron.

```
 k-point     3 :       0.0000    0.0000    0.5000
  band No.  band energies     occupation
    317      -1.1444      1.00000
    318      -1.1443      1.00000
    319      -1.0275      1.00000
    320      -1.0275      1.00000
    321       0.1086      0.00000
    322       0.1086      0.00000
    323       0.1182      0.00000
    324       0.1182      0.00000
 k-point     1 :       0.0000    0.0000    0.0000
  band No.  band energies     occupation
    317      -1.1436      1.00000
    318      -1.1436      1.00000
    319      -1.0279      1.00000
    320      -1.0279      1.00000
    321       0.1085      0.00000
    322       0.1085      0.00000
    323       0.1183      0.00000
    324       0.1183      0.00000
```

The gap goes from 0.1042 − (-1.3690) = 1.473 eV to 0.1085 − (-1.0275) = 1.136 eV, a change of -0.337 eV. Added to HSE06's gap, that gives 1.87 eV. The spectrum below leaves the coupling out.

#### Which transitions are allowed

A transition's oscillator strength along an axis is f = ΔE |r|² / (ħ²/2m), with r the dipole between its two states, read from VASP's file WAVEDER. It is added up over degenerate levels, for one spin. ħ²/2m is 3.810 eV Å². Here and below, physical constants are CODATA's. V1 is the highest filled band and C1 the lowest empty one. Here a transition counts as allowed if f reaches 0.05 along some axis, as forbidden if it stays under 0.001, and as weak in between. These are the lowest at the points of the further run, among those from at most the 11 highest filled bands to at most the 7 lowest empty ones, with r²SCAN+rVV10's own energies.

At (0, 0, 0.5):

| ΔE (eV) | From | To | r² along x, y, z (Å²) | f along x | f along y | f along z | Kind |
| --- | --- | --- | --- | --- | --- | --- | --- |
| 1.472 | V1 (Xe p 99%) | C1 (Mo d 70% and O p 27%) | 0.0000, 0.0000, 0.0002 | 0.0000 | 0.0000 | 0.0001 | forbidden |
| 1.481 | V1 (Xe p 99%) | C2 (Mo d 65% and O p 31%) | 0.0000, 0.0000, 0.0140 | 0.0000 | 0.0000 | 0.0054 | weak |
| 1.551 | V2 (Xe p 99%) | C1 (Mo d 70% and O p 27%) | 0.0001, 0.0003, 0.0095 | 0.0000 | 0.0001 | 0.0039 | weak |
| 1.560 | V2 (Xe p 99%) | C2 (Mo d 65% and O p 31%) | 0.0000, 0.0000, 0.0002 | 0.0000 | 0.0000 | 0.0001 | forbidden |
| 1.629 | V3 (Xe p 99%) | C1 (Mo d 70% and O p 27%) | 0.0000, 0.0000, 0.0000 | 0.0000 | 0.0000 | 0.0000 | forbidden |
| 1.637 | V3 (Xe p 99%) | C2 (Mo d 65% and O p 31%) | 0.0003, 0.0006, 0.0028 | 0.0001 | 0.0002 | 0.0012 | weak |
| 1.671 | V4 (Xe p 98%) | C1 (Mo d 70% and O p 27%) | 0.0001, 0.0000, 0.0000 | 0.0000 | 0.0000 | 0.0000 | forbidden |
| 1.680 | V4 (Xe p 98%) | C2 (Mo d 65% and O p 31%) | 0.0036, 0.0027, 0.0001 | 0.0016 | 0.0012 | 0.0001 | weak |
| 1.717 | V5 (Xe p 99%) | C1 (Mo d 70% and O p 27%) | 0.0001, 0.0000, 0.0002 | 0.0001 | 0.0000 | 0.0001 | forbidden |
| 1.725 | V5 (Xe p 99%) | C2 (Mo d 65% and O p 31%) | 0.0000, 0.0000, 0.0000 | 0.0000 | 0.0000 | 0.0000 | forbidden |
| 1.779 | V6 (Xe p 98%) | C1 (Mo d 70% and O p 27%) | 0.0001, 0.0000, 0.0020 | 0.0000 | 0.0000 | 0.0009 | forbidden |
| 1.787 | V6 (Xe p 98%) | C2 (Mo d 65% and O p 31%) | 0.0000, 0.0000, 0.0000 | 0.0000 | 0.0000 | 0.0000 | forbidden |

At Γ:

| ΔE (eV) | From | To | r² along x, y, z (Å²) | f along x | f along y | f along z | Kind |
| --- | --- | --- | --- | --- | --- | --- | --- |
| 1.473 | V1 (Xe p 99%) | C1 (Mo d 70% and O p 27%) | 0.0001, 0.0002, 0.0111 | 0.0000 | 0.0001 | 0.0043 | weak |
| 1.482 | V1 (Xe p 99%) | C2 (Mo d 65% and O p 31%) | 0.0000, 0.0000, 0.0002 | 0.0000 | 0.0000 | 0.0001 | forbidden |
| 1.549 | V2 (Xe p 99%) | C1 (Mo d 70% and O p 27%) | 0.0000, 0.0000, 0.0002 | 0.0000 | 0.0000 | 0.0001 | forbidden |
| 1.558 | V2 (Xe p 99%) | C2 (Mo d 65% and O p 31%) | 0.0000, 0.0000, 0.0121 | 0.0000 | 0.0000 | 0.0049 | weak |
| 1.628 | V3 (Xe p 99%) | C1 (Mo d 70% and O p 27%) | 0.0002, 0.0001, 0.0022 | 0.0001 | 0.0000 | 0.0009 | forbidden |
| 1.637 | V3 (Xe p 99%) | C2 (Mo d 65% and O p 31%) | 0.0000, 0.0000, 0.0000 | 0.0000 | 0.0000 | 0.0000 | forbidden |
| 1.670 | V4 (Xe p 98%) | C1 (Mo d 70% and O p 27%) | 0.0059, 0.0047, 0.0001 | 0.0026 | 0.0021 | 0.0000 | weak |
| 1.679 | V4 (Xe p 98%) | C2 (Mo d 65% and O p 31%) | 0.0001, 0.0001, 0.0000 | 0.0001 | 0.0000 | 0.0000 | forbidden |
| 1.716 | V5 (Xe p 99%) | C1 (Mo d 70% and O p 27%) | 0.0000, 0.0000, 0.0000 | 0.0000 | 0.0000 | 0.0000 | forbidden |
| 1.724 | V5 (Xe p 99%) | C2 (Mo d 65% and O p 31%) | 0.0001, 0.0000, 0.0003 | 0.0001 | 0.0000 | 0.0001 | forbidden |
| 1.778 | V6 (Xe p 98%) | C1 (Mo d 70% and O p 27%) | 0.0000, 0.0000, 0.0000 | 0.0000 | 0.0000 | 0.0000 | forbidden |
| 1.786 | V6 (Xe p 98%) | C2 (Mo d 65% and O p 31%) | 0.0006, 0.0008, 0.0022 | 0.0003 | 0.0004 | 0.0010 | weak |

The lowest transition, at (0, 0, 0.5), goes from Xe p 99% to Mo d 70% and O p 27%. It is forbidden. None of the transitions listed is allowed.

#### The spectrum

These are rows of VASP's imaginary part, every 0.1 eV and then every 0.5, on the 4×2×2 mesh, from just under the gap, before any shift.

```
  frequency dependent IMAGINARY DIELECTRIC FUNCTION (independent particle, no local field effects) density-density
     E(ev)      X         Y         Z        XY        YZ        ZX
    1.200000    0.000000    0.000000    0.000000    0.000000    0.000000    0.000000
    1.300000    0.000000    0.000000    0.000000    0.000000    0.000000    0.000000
    1.400000    0.000000    0.000000    0.000000    0.000000    0.000000    0.000000
    1.500000    0.000089    0.000064    0.000672    0.000044   -0.000035   -0.000013
    1.600000    0.000761    0.000782    0.004704    0.000407   -0.000265   -0.000030
    1.700000    0.002489    0.002760    0.010280    0.001523   -0.000648   -0.000060
    1.800000    0.005621    0.006114    0.015993    0.003476   -0.001139    0.000013
    1.900000    0.009410    0.010321    0.022279    0.005674   -0.001802    0.000022
    2.000000    0.017723    0.014778    0.028894    0.008924   -0.001180    0.000565
    2.100000    0.020847    0.018979    0.029914    0.007836   -0.003658   -0.000286
    2.200000    0.026720    0.032512    0.039238    0.008546   -0.003918    0.000040
    2.300000    0.026555    0.029732    0.055889    0.006431   -0.002162    0.006430
    2.400000    0.032063    0.033502    0.067049    0.004864   -0.002647    0.010503
    2.500000    0.039963    0.042678    0.078469    0.006585   -0.004193    0.012593
    2.600000    0.038331    0.041559    0.084759    0.010478   -0.007805    0.010284
    2.700000    0.034606    0.039643    0.087756    0.013444   -0.007516    0.011449
    2.800000    0.043360    0.044332    0.113368    0.008877   -0.008844    0.013075
    2.900000    0.049988    0.049524    0.154462    0.010708   -0.019930    0.019486
    3.000000    0.064705    0.062171    0.187081    0.014234   -0.019159    0.017481
    3.100000    0.092667    0.097451    0.204694    0.027107   -0.016896    0.012329
    3.200000    0.223132    0.304389    0.276881    0.125639   -0.012423    0.045223
    3.300000    0.469831    0.664379    0.429928    0.249396   -0.031041    0.037829
    3.400000    0.791978    1.077577    0.491245    0.459611   -0.041779    0.039165
    3.500000    1.252435    1.681187    0.571179    0.726056   -0.038533   -0.012618
    3.600000    1.568841    2.693809    0.576178    0.896895   -0.069347    0.071295
    3.700000    2.278392    2.943960    0.767034    0.779514   -0.150248    0.078997
    3.800000    3.768063    3.290468    0.928123    0.479204   -0.140338    0.117862
    3.900000    2.934097    2.766395    1.007697    0.454878   -0.109623    0.147955
    4.000000    3.521592    2.821405    0.931644    0.306368   -0.192784    0.220817
    4.100000    4.956108    4.405727    1.190083   -0.506206   -0.258775    0.264935
    4.200000    4.157141    4.140078    1.394845   -0.614403   -0.298057    0.359859
    4.300000    3.748584    3.054196    1.485917   -0.822706   -0.440707    0.473340
    4.400000    3.928228    3.095722    1.449852   -0.800768   -0.378274    0.553160
    4.500000    3.628538    4.001223    1.522977   -0.903238   -0.300806    0.388670
    4.600000    4.425797    4.575707    2.228884   -1.449339   -0.770913    0.861619
    4.700000    4.238070    4.528531    2.698380   -1.919595   -0.865146    0.974843
    4.800000    3.798407    3.345677    3.663868   -1.258490   -1.141636    0.812376
    4.900000    4.034726    4.334655    3.078355   -1.394501   -1.061392    1.271839
    5.000000    6.144651    5.064440    4.866397   -2.175153   -2.321943    2.986758
    5.100000    3.880884    3.337181    3.465615   -1.463697   -1.511587    1.624320
    5.200000    4.060445    3.434405    4.615015   -2.112817   -1.563213    1.660562
    5.300000    2.787560    2.678785    2.504829   -0.970131   -1.064555    1.117643
    5.400000    3.819542    4.783250    2.433146   -0.586075   -1.161992    1.199725
    5.500000    2.214165    2.140940    2.218938    0.164909   -0.163284    0.320041
    5.600000    2.619416    2.815702    2.627080    0.536612   -0.734676    0.404871
    5.700000    1.842940    2.007549    2.590966   -0.005245   -0.556946    0.588377
    5.800000    1.538092    1.434505    2.317827   -0.324577   -0.317727    0.475738
    5.900000    1.543304    1.517233    2.787111   -0.301957    0.303951   -0.181413
    6.000000    1.319300    1.312436    2.355393   -0.236005    0.034263    0.069239
    6.100000    1.601513    1.688867    2.319923    0.192758    0.071931   -0.190307
    6.200000    1.812079    1.886260    2.865269    0.745700    0.125680   -0.105537
    6.300000    1.037482    0.968757    3.471369    0.256615    0.001967    0.081482
    6.400000    0.873806    0.873059    3.263007    0.015182   -0.051006   -0.083205
    6.500000    1.197332    1.419662    3.421672    0.357778   -0.113978   -0.018191
    6.600000    1.413726    1.445097    2.697954    0.461840   -0.053296   -0.061113
    6.700000    1.126341    1.294358    2.551184    0.492430   -0.067699    0.063808
    6.800000    1.203537    1.058813    3.348965    0.143691    0.505831   -0.179252
    6.900000    0.878872    1.058165    1.512276    0.166890    0.013148    0.020015
    7.000000    1.115168    1.161160    1.705930   -0.101778    0.158211   -0.100297
    7.100000    1.468161    1.413030    2.722803   -0.489915    0.441154   -0.278476
    7.200000    1.460762    1.421280    2.015005   -0.606193    0.058457   -0.056765
    7.300000    1.354588    1.421325    2.347118   -0.316149    0.078698    0.101248
    7.400000    2.007272    1.898483    2.471799   -0.168814   -0.117554    0.131629
    7.500000    2.237251    2.368261    1.992954    0.011894    0.060983   -0.062528
    7.600000    1.800419    1.860793    2.620237   -0.419556    0.047505   -0.079084
    7.700000    1.873155    1.877507    2.586856   -0.083527    0.290321   -0.219410
    7.800000    2.072304    2.094486    2.402019   -0.322878    0.276850   -0.135238
    7.900000    2.595753    2.321587    2.563202   -0.589080    0.133846   -0.269285
    8.000000    2.468987    2.448689    2.920046    0.071854    0.129063   -0.189304
    8.100000    2.704223    2.783220    2.819490    0.381490    0.089493   -0.178476
    8.200000    2.608090    2.537792    3.853319   -0.012644   -0.040260   -0.099352
    8.300000    2.577660    2.415933    5.844792   -0.189122   -0.072800    0.012934
    8.400000    2.377287    2.314086    5.379526   -0.098707   -0.200874    0.206963
    8.500000    2.001530    2.149275    4.185222    0.122347   -0.088244    0.068378
    8.600000    3.206321    3.705185    4.472277    0.958875    0.003462    0.224460
    8.700000    2.632189    2.672451    3.533747    0.332803   -0.362001    0.628340
    8.800000    2.898852    2.532296    4.110428   -0.077825   -0.564838    0.458430
    8.900000    3.147708    2.949938    4.113710   -0.443479   -0.545138    0.550586
    9.000000    3.206542    2.996043    4.164921   -0.470871   -0.070656   -0.095177
    9.100000    3.620144    3.571186    3.884125   -0.288614   -0.008155   -0.082695
    9.200000    3.855888    3.360370    4.168054   -0.452629   -0.138946   -0.062246
    9.300000    3.288173    3.375220    4.437302   -0.288590   -0.236673    0.095964
    9.400000    3.296713    3.510044    4.280638   -0.508241    0.189376   -0.145813
    9.500000    3.566311    3.560077    3.753872   -0.497519    0.200020   -0.102858
    9.600000    3.256571    3.466518    3.589504   -0.212366    0.287888   -0.231194
    9.700000    3.309116    3.208999    3.757918   -0.529499    0.469690   -0.370788
    9.800000    2.739181    2.654778    4.101798    0.035194    0.343156   -0.148818
    9.900000    2.610176    2.800708    3.435793    0.331290    0.103891   -0.094999
   10.000000    2.673173    3.514677    3.103748   -0.134397    0.228416   -0.252509
   10.100000    3.173901    2.879236    3.038659   -0.168411    0.001770   -0.310175
   10.200000    3.714759    3.384707    3.041960   -0.223483   -0.171924   -0.069249
   10.300000    3.158302    3.653656    3.221373    0.059462   -0.140168   -0.169069
   10.400000    3.259773    3.829373    3.135191    0.317553   -0.015054    0.261253
   10.500000    3.852379    3.852763    3.799716   -0.101334    0.007935   -0.046820
   10.600000    3.930257    3.967431    4.132089    0.401592    0.159315   -0.253817
   10.700000    3.460264    3.235589    3.973245    0.056847   -0.420377   -0.056524
   10.800000    3.249548    4.454071    3.659327    0.143640   -0.206306    0.236908
   10.900000    3.539609    3.923474    3.517275    0.106103   -0.030557    0.246694
   11.000000    2.881694    3.130755    3.438110    0.315045   -0.013501    0.002736
   11.100000    2.693163    2.705455    3.442645    0.148739   -0.124272   -0.049512
   11.200000    2.432657    2.746881    3.536990   -0.090845   -0.236309    0.167711
   11.300000    2.180903    2.202976    3.345163    0.172840   -0.305004    0.020730
   11.400000    2.345887    2.535045    2.707690    0.266570   -0.062555    0.119603
   11.500000    2.246015    2.219592    3.065149    0.073977    0.015117   -0.078970
   12.000000    1.761567    1.704578    2.315154    0.171258    0.010697   -0.197730
   12.500000    1.849451    1.725059    1.998613   -0.127579    0.005549   -0.043179
   13.000000    1.422247    1.459279    1.601436   -0.088364    0.123450    0.078515
   13.500000    1.676147    1.256080    1.617230   -0.165644    0.020336    0.118490
   14.000000    1.470635    1.249493    1.225794   -0.117993    0.016614   -0.046360
   14.500000    1.204014    1.091229    1.235119    0.061894    0.079134   -0.096228
   15.000000    0.921719    1.010590    1.007024    0.055092   -0.016596    0.086166
   15.500000    0.862126    0.860252    0.922395   -0.037266    0.031750    0.037829
   16.000000    0.869118    0.890523    0.868805   -0.050508    0.009731    0.058049
   16.500000    0.839820    0.793391    0.842055    0.000054   -0.032381   -0.014506
   17.000000    0.839691    0.811647    0.838557    0.028309    0.021367    0.037339
   17.500000    0.853358    0.836845    0.765805   -0.004138   -0.009448    0.024896
   18.000000    0.810034    0.846511    0.791051    0.017441   -0.009286   -0.003247
   18.500000    0.721513    0.725107    0.711442   -0.047062   -0.003108   -0.044845
   19.000000    0.678916    0.742142    0.727937    0.021036    0.010862    0.000588
   19.500000    0.698469    0.682639    0.718338   -0.006066   -0.024915    0.011518
   20.000000    0.732673    0.698217    0.720584   -0.012739    0.007076    0.012733
   20.500000    0.788010    0.800392    0.601405    0.123768   -0.007033   -0.016861
   21.000000    0.888539    1.058990    0.551073    0.238882    0.043758   -0.047320
   21.500000    0.991646    0.996349    0.657511   -0.113200    0.039763   -0.035742
   22.000000    0.658380    0.641468    0.624789   -0.000337    0.013233   -0.035418
   22.500000    0.597603    0.602083    0.570811   -0.029672    0.018531   -0.038434
   23.000000    0.517161    0.523118    0.500166    0.024147    0.054771   -0.045153
   23.500000    0.459653    0.482651    0.391938    0.017449    0.011344   -0.029901
   24.000000    0.431600    0.431371    0.419521   -0.016287   -0.002005   -0.006871
```

Every transition under 30 eV was moved up by the 0.737 eV that brings the gap to HSE06's, with its dipole kept, and ε₁ was found again. That takes the mean static permittivity from 3.72 to 3.46, with principal values from 3.27 to 3.75.

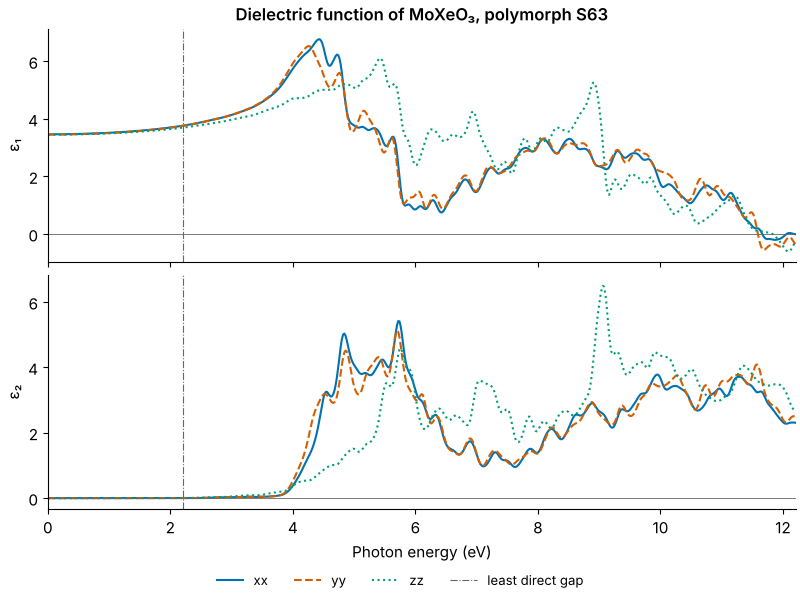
The real (top) and imaginary (bottom) diagonal parts of the dielectric tensor from independent transitions in r²SCAN+rVV10, moved up by 0.74 eV to HSE06's gap, smoothed by 0.05 eV.

The table gives the tensor that results, in the axes above, each value as a mean over 0.02 eV. The complex index is n + ik = √ε, the absorption coefficient is α = 4πk/λ, and the reflectance face on is |(√ε − 1)/(√ε + 1)|². In the table n, k and α are those of the mean of the tensor's diagonal, and R is the mean over its three principal polarisations.

| Energy (eV) | ε₁ xx | ε₁ yy | ε₁ zz | ε₁ xy | ε₁ xz | ε₁ yz | ε₂ xx | ε₂ yy | ε₂ zz | ε₂ xy | ε₂ xz | ε₂ yz | n | k | α (1/µm) | R (%) |
| --- | --- | --- | --- | --- | --- | --- | --- | --- | --- | --- | --- | --- | --- | --- | --- | --- |
| 0.0 | 3.46 | 3.45 | 3.45 | -0.11 | 0.17 | -0.16 | 0.00 | 0.00 | 0.00 | 0.00 | 0.00 | 0.00 | 1.859 | 0.000 | 0.00 | 9.0 |
| 0.5 | 3.47 | 3.47 | 3.46 | -0.11 | 0.17 | -0.16 | 0.00 | 0.00 | 0.00 | 0.00 | 0.00 | 0.00 | 1.862 | 0.000 | 0.00 | 9.1 |
| 1.0 | 3.51 | 3.51 | 3.50 | -0.11 | 0.17 | -0.16 | 0.00 | 0.00 | 0.00 | 0.00 | 0.00 | 0.00 | 1.872 | 0.000 | 0.00 | 9.2 |
| 1.3 | 3.55 | 3.54 | 3.53 | -0.11 | 0.18 | -0.17 | 0.00 | 0.00 | 0.00 | 0.00 | 0.00 | 0.00 | 1.882 | 0.000 | 0.00 | 9.4 |
| 1.4 | 3.57 | 3.56 | 3.54 | -0.12 | 0.18 | -0.17 | 0.00 | 0.00 | 0.00 | 0.00 | 0.00 | 0.00 | 1.886 | 0.000 | 0.00 | 9.4 |
| 1.5 | 3.59 | 3.58 | 3.55 | -0.12 | 0.18 | -0.17 | 0.00 | 0.00 | 0.00 | 0.00 | 0.00 | 0.00 | 1.890 | 0.000 | 0.00 | 9.5 |
| 1.6 | 3.60 | 3.60 | 3.57 | -0.12 | 0.18 | -0.17 | 0.00 | 0.00 | 0.00 | 0.00 | 0.00 | 0.00 | 1.895 | 0.000 | 0.00 | 9.5 |
| 1.7 | 3.63 | 3.62 | 3.58 | -0.12 | 0.19 | -0.18 | 0.00 | 0.00 | 0.00 | 0.00 | 0.00 | 0.00 | 1.900 | 0.000 | 0.00 | 9.6 |
| 1.8 | 3.65 | 3.64 | 3.60 | -0.12 | 0.19 | -0.18 | 0.00 | 0.00 | 0.00 | 0.00 | 0.00 | 0.00 | 1.905 | 0.000 | 0.00 | 9.7 |
| 1.9 | 3.67 | 3.66 | 3.62 | -0.12 | 0.19 | -0.18 | 0.00 | 0.00 | 0.00 | 0.00 | 0.00 | 0.00 | 1.911 | 0.000 | 0.00 | 9.8 |
| 2.0 | 3.70 | 3.69 | 3.64 | -0.12 | 0.19 | -0.18 | 0.00 | 0.00 | 0.00 | 0.00 | 0.00 | 0.00 | 1.918 | 0.000 | 0.00 | 9.9 |
| 2.1 | 3.73 | 3.72 | 3.67 | -0.12 | 0.20 | -0.19 | 0.00 | 0.00 | 0.00 | 0.00 | 0.00 | 0.00 | 1.925 | 0.000 | 0.00 | 10.0 |
| 2.2 | 3.76 | 3.75 | 3.69 | -0.12 | 0.20 | -0.19 | 0.00 | 0.00 | 0.00 | 0.00 | 0.00 | 0.00 | 1.933 | 0.000 | 0.00 | 10.1 |
| 2.3 | 3.80 | 3.79 | 3.72 | -0.12 | 0.20 | -0.20 | 0.00 | 0.00 | 0.00 | 0.00 | 0.00 | 0.00 | 1.941 | 0.000 | 0.01 | 10.2 |
| 2.4 | 3.83 | 3.83 | 3.75 | -0.12 | 0.21 | -0.20 | 0.00 | 0.00 | 0.01 | 0.00 | 0.00 | 0.00 | 1.951 | 0.001 | 0.02 | 10.4 |
| 2.5 | 3.88 | 3.87 | 3.78 | -0.12 | 0.21 | -0.20 | 0.00 | 0.00 | 0.01 | 0.00 | 0.00 | 0.00 | 1.961 | 0.002 | 0.05 | 10.5 |
| 2.6 | 3.92 | 3.92 | 3.81 | -0.12 | 0.22 | -0.21 | 0.01 | 0.01 | 0.02 | 0.00 | 0.00 | 0.00 | 1.971 | 0.003 | 0.08 | 10.7 |
| 2.7 | 3.98 | 3.97 | 3.85 | -0.12 | 0.23 | -0.22 | 0.02 | 0.02 | 0.03 | 0.01 | 0.00 | 0.00 | 1.983 | 0.006 | 0.16 | 10.8 |
| 2.8 | 4.02 | 4.01 | 3.88 | -0.13 | 0.23 | -0.22 | 0.02 | 0.02 | 0.03 | 0.01 | 0.00 | 0.00 | 1.992 | 0.006 | 0.17 | 11.0 |
| 2.9 | 4.07 | 4.08 | 3.92 | -0.13 | 0.24 | -0.22 | 0.03 | 0.02 | 0.04 | 0.01 | 0.00 | 0.00 | 2.006 | 0.007 | 0.20 | 11.2 |
| 3.0 | 4.13 | 4.13 | 3.97 | -0.13 | 0.25 | -0.23 | 0.03 | 0.03 | 0.05 | 0.01 | 0.00 | 0.00 | 2.020 | 0.009 | 0.26 | 11.4 |
| 3.1 | 4.20 | 4.21 | 4.01 | -0.13 | 0.26 | -0.24 | 0.03 | 0.03 | 0.06 | 0.01 | 0.01 | 0.00 | 2.035 | 0.010 | 0.32 | 11.6 |
| 3.2 | 4.28 | 4.29 | 4.05 | -0.12 | 0.26 | -0.25 | 0.04 | 0.04 | 0.08 | 0.00 | 0.01 | 0.00 | 2.051 | 0.013 | 0.42 | 11.8 |
| 3.3 | 4.36 | 4.37 | 4.10 | -0.12 | 0.27 | -0.26 | 0.04 | 0.04 | 0.09 | 0.01 | 0.01 | -0.01 | 2.068 | 0.014 | 0.47 | 12.1 |
| 3.4 | 4.46 | 4.47 | 4.15 | -0.11 | 0.28 | -0.27 | 0.04 | 0.04 | 0.08 | 0.01 | 0.01 | -0.01 | 2.088 | 0.013 | 0.43 | 12.4 |
| 3.5 | 4.58 | 4.60 | 4.24 | -0.11 | 0.29 | -0.28 | 0.04 | 0.04 | 0.09 | 0.01 | 0.01 | 0.00 | 2.115 | 0.013 | 0.48 | 12.8 |
| 3.6 | 4.73 | 4.75 | 4.31 | -0.10 | 0.30 | -0.30 | 0.04 | 0.05 | 0.15 | 0.01 | 0.01 | -0.02 | 2.144 | 0.019 | 0.68 | 13.2 |
| 3.7 | 4.90 | 4.95 | 4.39 | -0.07 | 0.31 | -0.30 | 0.06 | 0.06 | 0.16 | 0.01 | 0.02 | -0.02 | 2.178 | 0.022 | 0.81 | 13.7 |
| 3.8 | 5.12 | 5.20 | 4.46 | -0.03 | 0.33 | -0.31 | 0.09 | 0.09 | 0.21 | 0.02 | 0.02 | -0.02 | 2.220 | 0.028 | 1.09 | 14.3 |
| 3.9 | 5.42 | 5.59 | 4.60 | 0.06 | 0.36 | -0.34 | 0.16 | 0.20 | 0.23 | 0.08 | 0.03 | -0.02 | 2.282 | 0.043 | 1.69 | 15.2 |
| 4.0 | 5.75 | 5.94 | 4.72 | 0.10 | 0.36 | -0.37 | 0.36 | 0.50 | 0.37 | 0.21 | 0.05 | -0.02 | 2.340 | 0.088 | 3.57 | 16.1 |
| 4.1 | 6.02 | 6.19 | 4.68 | 0.12 | 0.39 | -0.39 | 0.68 | 0.93 | 0.47 | 0.37 | 0.02 | -0.03 | 2.378 | 0.146 | 6.07 | 16.7 |
| 4.2 | 6.30 | 6.47 | 4.71 | 0.03 | 0.39 | -0.41 | 1.07 | 1.39 | 0.55 | 0.64 | 0.03 | -0.06 | 2.423 | 0.207 | 8.81 | 17.5 |
| 4.3 | 6.44 | 6.67 | 4.86 | -0.23 | 0.48 | -0.46 | 1.38 | 2.30 | 0.56 | 0.81 | 0.05 | -0.06 | 2.464 | 0.287 | 12.49 | 18.4 |
| 4.4 | 6.75 | 6.01 | 4.98 | -0.65 | 0.48 | -0.50 | 2.01 | 2.82 | 0.71 | 0.83 | 0.08 | -0.12 | 2.461 | 0.375 | 16.74 | 19.0 |
| 4.5 | 6.67 | 5.50 | 5.01 | -1.13 | 0.55 | -0.47 | 3.28 | 3.28 | 0.85 | 0.71 | 0.06 | -0.16 | 2.445 | 0.506 | 23.06 | 19.7 |
| 4.6 | 5.62 | 4.94 | 5.04 | -1.07 | 0.59 | -0.49 | 2.87 | 3.03 | 1.03 | 0.40 | 0.14 | -0.18 | 2.333 | 0.495 | 23.08 | 18.2 |
| 4.7 | 6.12 | 5.30 | 5.01 | -1.29 | 0.60 | -0.56 | 3.28 | 2.88 | 0.98 | 0.28 | 0.24 | -0.19 | 2.393 | 0.497 | 23.67 | 18.8 |
| 4.8 | 5.77 | 5.81 | 5.27 | -1.60 | 0.68 | -0.62 | 5.60 | 4.41 | 1.30 | -0.10 | 0.21 | -0.28 | 2.488 | 0.757 | 36.82 | 22.2 |
| 4.9 | 3.68 | 3.71 | 5.18 | -1.45 | 0.55 | -0.50 | 4.37 | 4.41 | 1.31 | -0.55 | 0.33 | -0.30 | 2.187 | 0.769 | 38.19 | 19.8 |
| 5.0 | 3.80 | 3.61 | 5.02 | -1.21 | 0.61 | -0.60 | 4.03 | 3.23 | 1.54 | -0.88 | 0.46 | -0.37 | 2.147 | 0.683 | 34.62 | 17.5 |
| 5.1 | 3.67 | 4.10 | 5.23 | -0.80 | 0.62 | -0.60 | 3.43 | 2.88 | 1.26 | -0.67 | 0.37 | -0.35 | 2.163 | 0.584 | 30.17 | 16.6 |
| 5.2 | 3.59 | 4.25 | 5.38 | -1.02 | 0.47 | -0.52 | 4.00 | 3.95 | 1.85 | -0.67 | 0.43 | -0.50 | 2.224 | 0.735 | 38.74 | 19.1 |
| 5.3 | 3.71 | 3.80 | 5.66 | -1.05 | 0.77 | -0.74 | 3.69 | 3.99 | 1.74 | -1.03 | 0.36 | -0.38 | 2.212 | 0.709 | 38.09 | 18.5 |
| 5.4 | 3.74 | 3.45 | 6.29 | -0.98 | 0.99 | -1.02 | 4.06 | 4.35 | 2.22 | -1.72 | 0.69 | -0.61 | 2.260 | 0.783 | 42.88 | 19.5 |
| 5.5 | 2.83 | 2.52 | 5.72 | -0.22 | 1.05 | -0.78 | 4.37 | 3.80 | 4.04 | -1.14 | 0.38 | -0.99 | 2.143 | 0.950 | 52.95 | 20.6 |
| 5.6 | 3.34 | 3.52 | 4.82 | -0.24 | 1.20 | -0.73 | 3.96 | 3.76 | 3.20 | -1.36 | 1.04 | -0.82 | 2.148 | 0.848 | 48.13 | 18.6 |
| 5.7 | 3.30 | 2.51 | 5.47 | -0.42 | 1.26 | -0.93 | 5.83 | 5.96 | 4.25 | -1.60 | 2.47 | -2.06 | 2.268 | 1.178 | 68.07 | 23.6 |
| 5.8 | 0.48 | 0.73 | 2.71 | 0.69 | -0.98 | 0.74 | 4.26 | 3.99 | 4.13 | -1.82 | 2.08 | -2.10 | 1.679 | 1.229 | 72.26 | 21.4 |
| 5.9 | 1.17 | 1.39 | 3.44 | 0.54 | -0.81 | 0.71 | 3.89 | 3.39 | 4.13 | -1.69 | 1.91 | -1.70 | 1.774 | 1.072 | 64.11 | 19.6 |
| 6.0 | 0.66 | 1.21 | 2.20 | 1.81 | -0.74 | 0.78 | 3.36 | 2.95 | 3.02 | -1.66 | 0.89 | -0.93 | 1.542 | 1.009 | 61.36 | 20.0 |
| 6.1 | 1.18 | 1.79 | 2.70 | 1.82 | -0.95 | 0.99 | 3.13 | 3.57 | 2.13 | 0.37 | 0.88 | -0.76 | 1.641 | 0.897 | 55.45 | 20.5 |
| 6.2 | 0.88 | 0.94 | 3.58 | 1.23 | -1.09 | 1.01 | 2.43 | 2.22 | 2.08 | -0.05 | 0.56 | -0.34 | 1.529 | 0.734 | 46.12 | 18.8 |
| 6.3 | 1.57 | 1.65 | 3.53 | 0.90 | -0.57 | 0.48 | 2.55 | 2.22 | 2.59 | 0.39 | 0.29 | -0.37 | 1.671 | 0.734 | 46.86 | 14.8 |
| 6.4 | 0.63 | 0.89 | 3.32 | 0.25 | -0.67 | 0.71 | 2.51 | 2.72 | 2.93 | 0.19 | 0.64 | -0.61 | 1.545 | 0.880 | 57.10 | 17.3 |
| 6.5 | 0.96 | 0.93 | 3.18 | 0.28 | -0.94 | 1.00 | 1.56 | 1.60 | 2.52 | -0.26 | 0.60 | -0.52 | 1.454 | 0.651 | 42.92 | 13.1 |
| 6.6 | 1.42 | 1.51 | 3.66 | 0.43 | -1.14 | 1.15 | 1.48 | 1.45 | 2.20 | -0.17 | 0.14 | -0.03 | 1.577 | 0.541 | 36.16 | 12.5 |
| 6.7 | 1.60 | 1.70 | 3.34 | 0.72 | -0.67 | 0.56 | 1.21 | 1.20 | 2.46 | -0.24 | 0.12 | 0.02 | 1.574 | 0.515 | 34.97 | 10.4 |
| 6.8 | 2.01 | 2.14 | 3.51 | 0.92 | -0.77 | 0.52 | 1.43 | 1.47 | 2.16 | -0.07 | -0.14 | 0.09 | 1.675 | 0.503 | 34.65 | 11.0 |
| 6.9 | 1.75 | 1.84 | 4.35 | 0.77 | -0.35 | 0.43 | 1.92 | 2.11 | 2.15 | 0.82 | -0.15 | -0.01 | 1.733 | 0.596 | 41.66 | 12.3 |
| 7.0 | 1.38 | 1.38 | 3.87 | -0.02 | -0.44 | 0.33 | 1.28 | 1.29 | 4.27 | 0.47 | 0.19 | -0.01 | 1.641 | 0.695 | 49.32 | 11.3 |
| 7.1 | 1.91 | 2.02 | 3.32 | 0.09 | -0.47 | 0.38 | 0.93 | 0.91 | 3.55 | 0.10 | -0.03 | -0.07 | 1.647 | 0.545 | 39.22 | 9.3 |
| 7.2 | 2.28 | 2.37 | 2.91 | 0.43 | -0.37 | 0.15 | 1.14 | 1.38 | 3.43 | 0.14 | 0.06 | -0.04 | 1.692 | 0.586 | 42.76 | 10.7 |
| 7.3 | 2.20 | 2.19 | 2.12 | 0.11 | -0.42 | 0.44 | 1.63 | 1.60 | 3.46 | 0.66 | -0.08 | -0.25 | 1.625 | 0.685 | 50.72 | 11.8 |
| 7.4 | 2.12 | 2.13 | 2.44 | -0.02 | -0.27 | 0.47 | 1.08 | 1.19 | 2.39 | 0.38 | -0.01 | -0.05 | 1.572 | 0.494 | 37.05 | 8.4 |
| 7.5 | 2.31 | 2.23 | 2.68 | -0.38 | -0.42 | 0.57 | 1.21 | 1.07 | 2.71 | 0.31 | 0.00 | 0.24 | 1.632 | 0.509 | 38.71 | 9.2 |
| 7.6 | 2.43 | 2.58 | 1.94 | -0.36 | -0.28 | 0.24 | 0.90 | 0.99 | 1.89 | 0.22 | -0.04 | 0.02 | 1.573 | 0.400 | 30.80 | 7.8 |
| 7.7 | 2.87 | 2.73 | 2.99 | -0.54 | -0.37 | 0.39 | 1.09 | 1.30 | 1.79 | -0.12 | -0.21 | 0.25 | 1.739 | 0.400 | 31.22 | 9.1 |
| 7.8 | 3.01 | 2.90 | 3.52 | -0.53 | -0.35 | 0.32 | 1.37 | 1.29 | 2.31 | -0.36 | -0.16 | 0.29 | 1.830 | 0.453 | 35.78 | 10.7 |
| 7.9 | 2.78 | 2.82 | 2.51 | -0.07 | 0.12 | -0.21 | 1.56 | 1.49 | 2.29 | -0.73 | -0.34 | 0.29 | 1.723 | 0.517 | 41.38 | 10.7 |
| 8.0 | 3.04 | 3.03 | 3.39 | 0.17 | 0.08 | -0.02 | 1.23 | 1.19 | 1.83 | -0.37 | 0.08 | -0.06 | 1.818 | 0.390 | 31.62 | 10.3 |
| 8.1 | 3.34 | 3.37 | 3.21 | 0.37 | -0.21 | 0.14 | 1.86 | 1.72 | 2.38 | -0.36 | 0.08 | -0.14 | 1.893 | 0.525 | 43.09 | 12.7 |
| 8.2 | 3.10 | 3.22 | 3.22 | 0.16 | -0.33 | 0.30 | 2.15 | 2.17 | 2.03 | 0.00 | 0.04 | 0.00 | 1.870 | 0.566 | 47.03 | 12.7 |
| 8.3 | 2.72 | 2.68 | 3.80 | -0.10 | -0.21 | 0.21 | 2.00 | 1.99 | 2.43 | -0.42 | -0.16 | 0.09 | 1.845 | 0.580 | 48.77 | 12.4 |
| 8.4 | 3.11 | 3.05 | 3.60 | 0.25 | -0.25 | 0.26 | 1.66 | 1.75 | 2.62 | -0.18 | -0.15 | 0.16 | 1.881 | 0.534 | 45.47 | 12.4 |
| 8.5 | 3.33 | 3.17 | 3.42 | -0.10 | -0.18 | 0.04 | 2.10 | 2.04 | 2.70 | -0.10 | -0.18 | 0.33 | 1.913 | 0.595 | 51.27 | 13.4 |
| 8.6 | 3.12 | 3.06 | 3.84 | 0.26 | -0.16 | -0.03 | 2.71 | 2.27 | 2.48 | -0.78 | -0.29 | 0.13 | 1.937 | 0.643 | 56.01 | 14.5 |
| 8.7 | 2.95 | 3.19 | 4.21 | 0.87 | -0.01 | -0.03 | 2.45 | 2.33 | 2.72 | -0.22 | -0.18 | 0.10 | 1.963 | 0.637 | 56.17 | 15.0 |
| 8.8 | 2.98 | 3.09 | 4.28 | 0.57 | 0.03 | -0.06 | 2.78 | 2.83 | 3.08 | 0.39 | -0.13 | 0.12 | 1.995 | 0.726 | 64.79 | 16.0 |
| 8.9 | 2.41 | 2.36 | 5.22 | -0.16 | 0.11 | -0.19 | 3.43 | 3.51 | 4.09 | 0.88 | -0.22 | 0.06 | 2.036 | 0.903 | 81.47 | 19.3 |
| 9.0 | 2.38 | 2.36 | 4.10 | -0.11 | 0.28 | -0.10 | 2.66 | 2.59 | 5.66 | -0.01 | -0.19 | -0.11 | 1.953 | 0.931 | 84.93 | 17.8 |
| 9.1 | 2.22 | 2.39 | 1.62 | 0.16 | 0.26 | -0.20 | 2.57 | 2.41 | 7.07 | -0.06 | 0.06 | -0.15 | 1.816 | 1.106 | 101.97 | 19.6 |
| 9.2 | 2.43 | 2.59 | 1.69 | 0.34 | 0.08 | 0.01 | 2.04 | 2.17 | 3.86 | -0.05 | 0.21 | -0.16 | 1.693 | 0.794 | 74.08 | 14.5 |
| 9.3 | 3.04 | 3.12 | 1.72 | 0.33 | 0.24 | -0.05 | 2.47 | 2.37 | 4.66 | 0.41 | 0.24 | 0.01 | 1.836 | 0.862 | 81.29 | 17.0 |
| 9.4 | 2.54 | 2.41 | 1.47 | -0.37 | 0.22 | -0.21 | 2.72 | 2.83 | 3.82 | 0.32 | 0.46 | -0.30 | 1.722 | 0.907 | 86.38 | 16.6 |
| 9.5 | 2.87 | 2.63 | 2.20 | -0.47 | -0.19 | -0.07 | 2.64 | 2.45 | 3.84 | 0.00 | 0.51 | -0.36 | 1.802 | 0.826 | 79.50 | 15.8 |
| 9.6 | 2.85 | 3.00 | 1.97 | -0.34 | -0.33 | 0.26 | 2.92 | 2.58 | 4.08 | -0.17 | 0.59 | -0.42 | 1.834 | 0.871 | 84.74 | 17.0 |
| 9.7 | 2.53 | 2.69 | 1.80 | -0.24 | -0.77 | 0.53 | 3.32 | 3.14 | 4.05 | -0.39 | 0.08 | -0.22 | 1.810 | 0.968 | 95.17 | 18.7 |
| 9.8 | 2.81 | 2.94 | 1.96 | -0.01 | -0.39 | 0.27 | 3.31 | 3.59 | 3.65 | -0.47 | -0.27 | 0.45 | 1.861 | 0.944 | 93.80 | 18.1 |
| 9.9 | 2.31 | 2.15 | 1.37 | -0.18 | -0.28 | 0.14 | 3.72 | 3.54 | 4.90 | -0.28 | -0.05 | -0.06 | 1.794 | 1.129 | 113.31 | 21.1 |
| 10.0 | 1.53 | 2.09 | 1.31 | 0.18 | -0.19 | 0.22 | 3.86 | 3.44 | 4.36 | -0.35 | 0.11 | -0.31 | 1.713 | 1.136 | 115.09 | 20.9 |
| 10.1 | 1.76 | 2.03 | 1.11 | -0.09 | -0.39 | 0.71 | 3.22 | 3.37 | 4.22 | -0.29 | -0.01 | -0.06 | 1.673 | 1.078 | 110.33 | 19.9 |
| 10.2 | 1.66 | 1.83 | 0.50 | 0.16 | -0.39 | 0.30 | 3.32 | 3.58 | 4.03 | -0.40 | -0.22 | 0.32 | 1.615 | 1.129 | 116.76 | 20.9 |
| 10.3 | 1.37 | 1.21 | 0.76 | 0.53 | -0.34 | 0.35 | 3.48 | 3.92 | 3.59 | -0.51 | -0.15 | 0.24 | 1.572 | 1.165 | 121.64 | 21.5 |
| 10.4 | 1.21 | 1.14 | 1.01 | 0.13 | -0.24 | 0.25 | 3.26 | 3.28 | 3.70 | -0.24 | -0.34 | 0.38 | 1.535 | 1.111 | 117.15 | 19.9 |
| 10.5 | 0.94 | 1.10 | 0.97 | 0.77 | -0.02 | -0.07 | 2.78 | 2.82 | 4.11 | -0.21 | -0.22 | 0.43 | 1.481 | 1.092 | 116.22 | 19.8 |
| 10.6 | 1.31 | 1.76 | 0.33 | 0.56 | -0.07 | -0.19 | 2.61 | 2.56 | 3.53 | 0.19 | -0.15 | 0.15 | 1.458 | 0.996 | 106.98 | 17.8 |
| 10.7 | 1.55 | 1.80 | 0.41 | -0.12 | -0.14 | -0.04 | 2.85 | 3.52 | 3.15 | 0.30 | -0.30 | 0.07 | 1.527 | 1.039 | 112.65 | 18.6 |
| 10.8 | 1.66 | 0.97 | 0.59 | 0.13 | 0.00 | -0.21 | 3.30 | 3.19 | 3.13 | -0.07 | -0.31 | 0.04 | 1.492 | 1.074 | 117.58 | 19.2 |
| 10.9 | 1.66 | 1.84 | 0.88 | 0.29 | 0.18 | -0.19 | 3.08 | 3.14 | 2.98 | -0.36 | -0.16 | 0.15 | 1.558 | 0.984 | 108.75 | 17.4 |
| 11.0 | 1.16 | 1.54 | 1.14 | 0.32 | 0.07 | -0.05 | 3.35 | 3.87 | 3.02 | 0.41 | -0.18 | -0.32 | 1.570 | 1.087 | 121.19 | 19.3 |
| 11.1 | 1.38 | 1.37 | 1.09 | 0.33 | 0.33 | 0.07 | 2.92 | 3.47 | 3.12 | 0.03 | 0.02 | -0.18 | 1.533 | 1.034 | 116.37 | 18.3 |
| 11.2 | 1.41 | 1.07 | 1.43 | 0.13 | -0.19 | 0.11 | 3.86 | 3.82 | 3.44 | -0.19 | 0.10 | 0.16 | 1.618 | 1.146 | 130.06 | 20.8 |
| 11.3 | 0.98 | 0.98 | 1.25 | 0.44 | 0.05 | -0.05 | 3.75 | 3.75 | 4.04 | 0.28 | -0.34 | 0.18 | 1.591 | 1.209 | 138.50 | 22.3 |
| 11.4 | 0.59 | 0.49 | 0.61 | 0.16 | 0.13 | -0.41 | 3.50 | 3.59 | 4.15 | -0.15 | -0.10 | -0.12 | 1.475 | 1.270 | 146.77 | 23.9 |
| 11.5 | 0.35 | 0.99 | 0.20 | 0.05 | 0.32 | 0.06 | 3.62 | 3.66 | 3.90 | 0.43 | 0.05 | -0.45 | 1.462 | 1.274 | 148.53 | 23.9 |
| 11.6 | 0.44 | -0.11 | 0.14 | 0.14 | 0.06 | 0.19 | 3.17 | 4.15 | 3.54 | 0.01 | 0.25 | -0.14 | 1.375 | 1.317 | 154.78 | 25.3 |
| 11.7 | -0.34 | -0.59 | 0.06 | 0.27 | -0.18 | 0.14 | 3.05 | 2.90 | 3.46 | -0.03 | 0.19 | 0.12 | 1.196 | 1.312 | 155.55 | 27.2 |
| 11.8 | -0.15 | -0.42 | 0.07 | 0.15 | -0.16 | -0.10 | 2.90 | 2.90 | 3.54 | 0.08 | 0.08 | 0.06 | 1.215 | 1.282 | 153.27 | 26.0 |
| 11.9 | -0.22 | -0.38 | -0.12 | 0.00 | 0.06 | -0.07 | 2.54 | 2.83 | 3.44 | 0.06 | 0.01 | -0.14 | 1.163 | 1.262 | 152.26 | 26.0 |
| 12.0 | -0.18 | -0.45 | -0.43 | 0.28 | -0.09 | 0.00 | 2.25 | 2.26 | 3.36 | 0.09 | 0.09 | -0.23 | 1.070 | 1.225 | 148.96 | 26.2 |
| 12.1 | 0.07 | -0.03 | -0.76 | 0.13 | -0.05 | 0.29 | 2.33 | 2.32 | 3.00 | 0.25 | 0.15 | -0.20 | 1.078 | 1.183 | 145.12 | 24.4 |
| 12.2 | -0.03 | -0.49 | -0.10 | -0.04 | -0.19 | 0.29 | 2.30 | 2.40 | 2.69 | 0.11 | 0.02 | -0.21 | 1.065 | 1.157 | 143.08 | 24.0 |
| 12.5 | 0.07 | 0.09 | -1.00 | 0.17 | -0.21 | 0.22 | 1.83 | 1.80 | 2.61 | 0.23 | 0.03 | -0.07 | 0.953 | 1.090 | 138.13 | 23.5 |
| 13.0 | 0.09 | 0.05 | -0.36 | -0.35 | -0.07 | -0.02 | 1.66 | 1.69 | 1.93 | 0.00 | -0.02 | 0.07 | 0.918 | 0.958 | 126.23 | 20.5 |
| 13.5 | 0.45 | -0.15 | -0.58 | -0.01 | 0.08 | 0.12 | 1.47 | 1.64 | 1.65 | -0.13 | 0.11 | 0.21 | 0.865 | 0.918 | 125.57 | 20.7 |
| 14.0 | 0.19 | -0.08 | -0.37 | -0.03 | 0.00 | -0.09 | 1.86 | 1.52 | 1.41 | 0.08 | -0.06 | 0.14 | 0.869 | 0.918 | 130.22 | 20.4 |
| 14.5 | 0.14 | 0.22 | -0.29 | -0.07 | 0.00 | 0.01 | 1.47 | 1.18 | 1.31 | -0.09 | 0.00 | -0.06 | 0.820 | 0.805 | 118.36 | 17.6 |
| 15.0 | -0.07 | 0.16 | -0.10 | 0.24 | 0.00 | 0.05 | 1.47 | 1.23 | 1.12 | -0.07 | -0.02 | 0.02 | 0.796 | 0.799 | 121.55 | 17.9 |
| 15.5 | -0.02 | 0.25 | -0.09 | 0.07 | 0.04 | -0.04 | 1.07 | 1.02 | 0.97 | 0.04 | 0.04 | -0.05 | 0.730 | 0.697 | 109.44 | 16.5 |
| 16.0 | 0.22 | 0.34 | 0.13 | -0.01 | -0.02 | 0.02 | 0.82 | 0.97 | 0.93 | -0.04 | 0.05 | 0.00 | 0.764 | 0.593 | 96.22 | 11.9 |
| 16.5 | 0.28 | 0.36 | 0.15 | 0.02 | -0.02 | 0.03 | 0.81 | 0.92 | 0.93 | -0.01 | 0.03 | -0.03 | 0.772 | 0.574 | 96.03 | 11.1 |
| 17.0 | 0.38 | 0.40 | 0.18 | 0.05 | -0.07 | -0.01 | 0.93 | 0.85 | 0.83 | -0.05 | 0.04 | -0.04 | 0.792 | 0.552 | 95.15 | 10.1 |
| 17.5 | 0.43 | 0.46 | 0.33 | 0.09 | -0.02 | 0.03 | 0.87 | 0.92 | 0.84 | 0.01 | 0.01 | -0.01 | 0.830 | 0.530 | 93.99 | 8.7 |
| 18.0 | 0.47 | 0.40 | 0.23 | 0.04 | -0.01 | 0.01 | 0.82 | 0.87 | 0.81 | 0.05 | 0.00 | 0.00 | 0.799 | 0.522 | 95.16 | 9.1 |
| 18.5 | 0.44 | 0.52 | 0.25 | 0.05 | -0.04 | 0.04 | 0.86 | 0.85 | 0.77 | 0.02 | 0.00 | -0.03 | 0.814 | 0.507 | 95.15 | 8.5 |
| 19.0 | 0.43 | 0.44 | 0.24 | 0.04 | -0.06 | 0.04 | 0.72 | 0.77 | 0.77 | 0.02 | -0.01 | -0.01 | 0.778 | 0.485 | 93.32 | 8.6 |
| 19.5 | 0.48 | 0.51 | 0.38 | 0.06 | -0.04 | 0.02 | 0.76 | 0.80 | 0.64 | 0.03 | -0.01 | 0.04 | 0.813 | 0.450 | 89.01 | 7.0 |
| 20.0 | 0.52 | 0.53 | 0.41 | 0.00 | -0.02 | 0.04 | 0.67 | 0.74 | 0.66 | 0.03 | 0.00 | 0.02 | 0.815 | 0.422 | 85.61 | 6.2 |
| 20.5 | 0.59 | 0.55 | 0.37 | 0.06 | -0.04 | 0.07 | 0.66 | 0.70 | 0.74 | -0.02 | 0.02 | -0.04 | 0.827 | 0.424 | 88.08 | 6.2 |
| 21.0 | 0.67 | 0.72 | 0.31 | 0.12 | -0.05 | 0.03 | 0.75 | 0.76 | 0.68 | 0.04 | 0.03 | -0.01 | 0.863 | 0.424 | 90.20 | 6.1 |
| 21.5 | 0.59 | 0.63 | 0.37 | -0.02 | -0.07 | 0.06 | 0.90 | 0.93 | 0.58 | 0.14 | -0.04 | 0.02 | 0.863 | 0.464 | 101.20 | 6.8 |
| 22.0 | 0.38 | 0.36 | 0.52 | -0.13 | -0.05 | 0.03 | 0.97 | 0.96 | 0.56 | 0.01 | -0.06 | 0.09 | 0.821 | 0.506 | 112.72 | 8.2 |
| 22.5 | 0.25 | 0.19 | 0.41 | -0.11 | -0.08 | 0.08 | 0.98 | 0.94 | 0.76 | 0.16 | -0.01 | 0.04 | 0.781 | 0.572 | 130.36 | 10.9 |
| 23.0 | 0.28 | 0.24 | 0.32 | -0.03 | 0.01 | -0.01 | 0.65 | 0.65 | 0.60 | 0.00 | -0.06 | 0.05 | 0.698 | 0.455 | 105.96 | 9.7 |
| 23.5 | 0.28 | 0.29 | 0.28 | 0.04 | 0.00 | -0.02 | 0.53 | 0.53 | 0.51 | -0.02 | -0.05 | 0.04 | 0.661 | 0.396 | 94.28 | 9.4 |
| 24.0 | 0.31 | 0.31 | 0.31 | -0.01 | 0.02 | -0.04 | 0.46 | 0.45 | 0.46 | 0.00 | -0.03 | 0.02 | 0.656 | 0.349 | 84.96 | 8.4 |
| 24.5 | 0.34 | 0.35 | 0.39 | -0.01 | 0.04 | -0.03 | 0.45 | 0.46 | 0.44 | 0.01 | 0.00 | 0.00 | 0.685 | 0.329 | 81.67 | 7.1 |
| 25.0 | 0.38 | 0.38 | 0.39 | -0.03 | 0.02 | -0.02 | 0.44 | 0.45 | 0.40 | 0.01 | 0.01 | -0.01 | 0.691 | 0.310 | 78.51 | 6.5 |

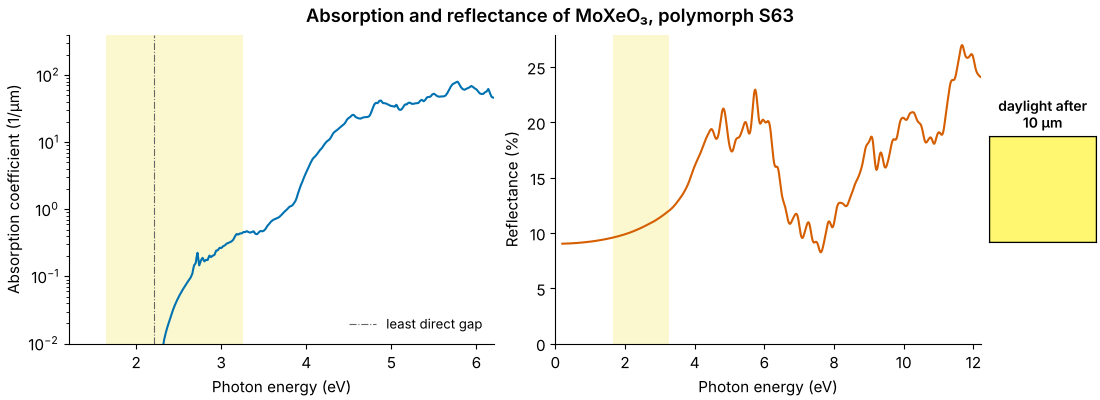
The absorption coefficient of the mean permittivity (left), and the reflectance face on as a mean over polarisations, smoothed by 0.05 eV (middle), moved up by 0.74 eV to HSE06's gap. Yellow marks the visible range. The square is the colour of daylight after 10 µm of the crystal, with no loss to reflection.

Daylight that has passed 10 µm of the crystal has the CIELAB coordinates L* 96, a* -11, b* 65, which is yellow. With no shift it has L* 48, a* 23, b* 55, which is orange. Daylight and the eye are the CIE's standards, D65 and the observer of 1931.

These are the most prominent peaks of the mean ε₂ between bands below 12 eV, after smoothing by 0.1 eV. The shares are those of the transitions within 0.25 eV of each, by the shells on which they start and end.

| Energy (eV) | ε₂ | Largest shares |
| --- | --- | --- |
| 5.72 | 4.46 | O p → Mo d 58% and O p → O p 25% |
| 9.04 | 3.59 | O p → Mo d 42% and O p → O p 19% |
| 9.96 | 3.80 | O p → Mo d 22%, Xe p → O p 13% and Xe p → Xe d 12% |
| 11.34 | 3.72 | Xe p → Xe d 40%, O p → Mo d 11% and Xe p → Xe p 9% |

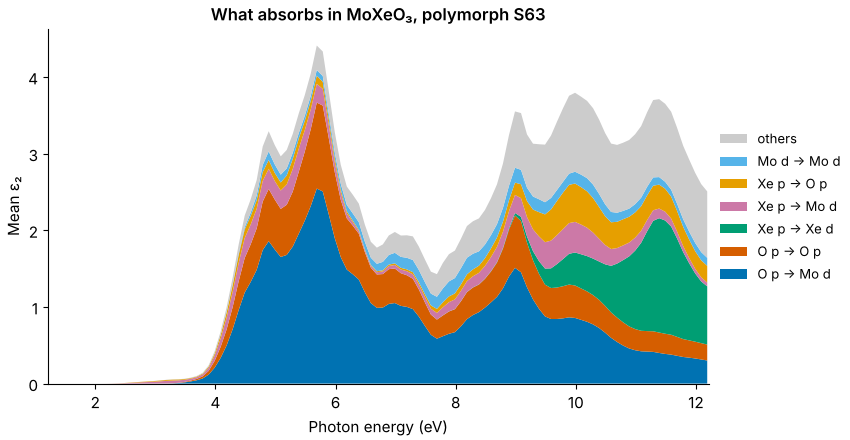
The mean ε₂, moved up by 0.74 eV to HSE06's gap, smoothed by 0.1 eV and split by the shells on which its transitions start and end. The shares are those at the coarser mesh's points, by the states' weights in the atoms' spheres.

#### Energy loss and films

A fast electron loses energy in proportion to −Im(1/ε), which peaks at a plasmon, where ε₁ passes through zero. A peak at which ε₁ stays far from zero comes from transitions between bands, and the main plasmon can lie above the range shown. Local fields, which are left out, move such peaks, and transitions above 30 eV count here only by their static part. The curve is highest near the end of its range, and isn't reliable there, since local fields can damp such a rise strongly and the calculated bands are running out.

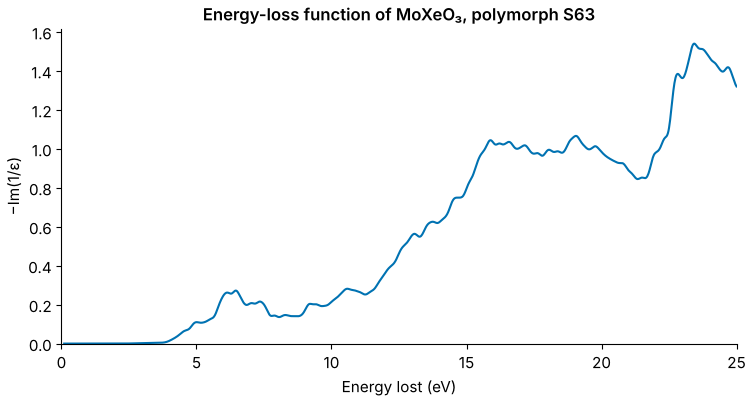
The loss function of the mean permittivity, as fast electrons would see it at small angles, moved up by 0.74 eV to HSE06's gap, smoothed by 0.1 eV.

| Peak (eV) | −Im(1/ε) | ε₁ there | ε₂ there |
| --- | --- | --- | --- |
| 19.06 | 1.07 | 0.37 | 0.73 |
| 23.44 | 1.54 | 0.25 | 0.50 |

A free-standing film of thickness d passes the share |(1 − r²) e^(iδ) / (1 − r² e^(2iδ))|² of the light, with r = (√ε − 1)/(√ε + 1) and δ = 2π √ε d/λ. The table gives it in %, for the mean permittivity.

| Wavelength (nm) | 50 nm | 200 nm | 1000 nm |
| --- | --- | --- | --- |
| 193 | 7.0 | 0.0 | 0.0 |
| 248 | 14.2 | 0.1 | 0.0 |
| 355 | 60.9 | 58.3 | 54.1 |
| 405 | 62.1 | 92.6 | 68.6 |
| 486 | 67.2 | 67.7 | 88.9 |
| 589 | 73.4 | 75.0 | 67.2 |
| 656 | 76.8 | 89.4 | 88.4 |
| 1064 | 88.9 | 77.6 | 69.0 |
| 1550 | 94.3 | 69.3 | 71.0 |
| 2500 | 97.7 | 77.8 | 69.5 |

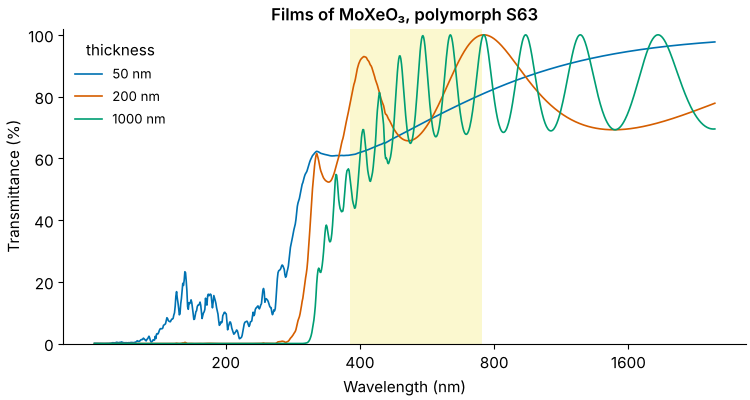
The transmittance of free-standing films of fine grains, with their interference fringes, moved up by 0.74 eV to HSE06's gap. Yellow marks the visible range.

#### Refractive index

Under the gap the principal indices are the roots of the tensor's eigenvalues, and the birefringence is the greatest less the least. The lattice's part, which lowers the index in the infrared, is left out.

| Wavelength (nm) | Least | Middle | Greatest | Mean | Birefringence |
| --- | --- | --- | --- | --- | --- |
| 589 | 1.863 | 1.899 | 2.011 | 1.924 | 0.148 |
| 656 | 1.851 | 1.883 | 1.994 | 1.910 | 0.143 |
| 1064 | 1.824 | 1.848 | 1.957 | 1.876 | 0.133 |
| 1550 | 1.816 | 1.838 | 1.946 | 1.867 | 0.129 |
| 2500 | 1.812 | 1.832 | 1.940 | 1.861 | 0.128 |
| 5000 | 1.810 | 1.830 | 1.937 | 1.859 | 0.127 |

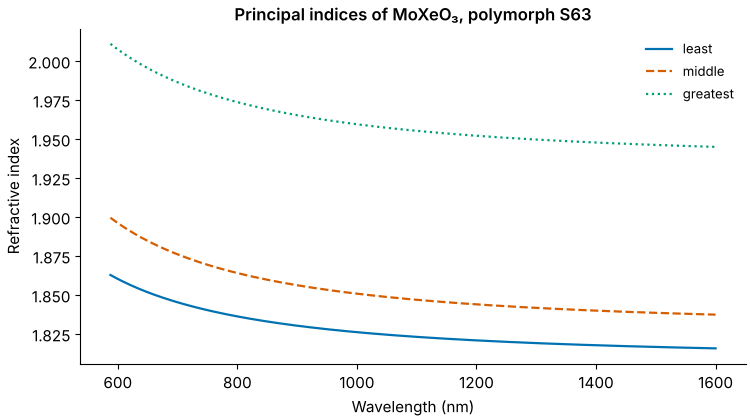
The three principal refractive indices where the crystal doesn't absorb by direct transitions, moved up by 0.74 eV to HSE06's gap. The lattice's part is left out.

Up to 1.66 eV the mean permittivity fits Sellmeier's form n² = 2.0655 + 1.3905 λ²/(λ² − 0.05261), with λ in µm, and misses by 1.2e-05 as a root mean square. From it come the group index, n − λ dn/dλ, and the dispersion of the group velocity, λ³/(2πc²) d²n/dλ². The lattice's part, which turns the dispersion negative in the infrared, is left out.

| Wavelength (nm) | Index | Group index | Dispersion (fs²/mm) |
| --- | --- | --- | --- |
| 1064 | 1.877 | 1.915 | 226 |
| 1550 | 1.867 | 1.884 | 144 |
| 2500 | 1.862 | 1.869 | 86 |

#### Excitons

The gap is indirect, so this is the exciton between the two band edges, and not the one that light makes directly. The band structure's run gave the edges' curvatures along x, y and z, as inverse masses in units of the free electron's: 0.273, 0.945, 0.021 for holes and 1.575, 1.543, 0.000 for electrons. Their means are 0.413 and 1.039, so the reduced mass is μ = 1/(0.413 + 1.039) = 0.689. With the electronic permittivity ε = 3.46, the hydrogen model binds an exciton by 13.606 eV × μ/ε² = 784 meV, at a radius of 0.529 Å × ε/μ = 2.7 Å. That radius is under 8 Å, the least at which the model is trusted here, so the number only says that the exciton is tightly bound.

#### As a solar absorber

A film of thickness d with a mirror behind it absorbs the share 1 − exp(−2αd) of each energy in the standard spectrum AM1.5G (ASTM G173, 1000 W/m²), which gives its short-circuit current J. Its dark current is taken as the emission of a perfect absorber with its gap of 2.2097 eV, without spin–orbit coupling, at 300 K: J₀ = 2πq (kT)³ (x² + 2x + 2) exp(−x)/(h³c²) = 1.55e-31 mA/cm², with q the electron's charge and x the gap over kT. So a weak edge lowers the current, and isn't allowed to raise the open-circuit voltage, V = kT ln(J/J₀ + 1)/q. The efficiency is the greatest power on the diode's curve, J × V × the fill factor, over the sunlight's. All the sunlight above the gap would give 10.5 mA/cm² and 18.4%, which is Shockley and Queisser's limit. Defects, reflection and transport are left out.

| Thickness (nm) | J (mA/cm²) | Share of the light above the gap (%) | V (V) | Fill factor | Efficiency (%) |
| --- | --- | --- | --- | --- | --- |
| 50 | 0.16 | 2 | 1.786 | 0.925 | 0.3 |
| 100 | 0.31 | 3 | 1.804 | 0.926 | 0.5 |
| 200 | 0.59 | 6 | 1.821 | 0.926 | 1.0 |
| 500 | 1.33 | 13 | 1.841 | 0.927 | 2.3 |
| 1000 | 2.28 | 22 | 1.855 | 0.927 | 3.9 |
| 2000 | 3.58 | 34 | 1.867 | 0.928 | 6.2 |
| 5000 | 5.52 | 53 | 1.878 | 0.928 | 9.6 |

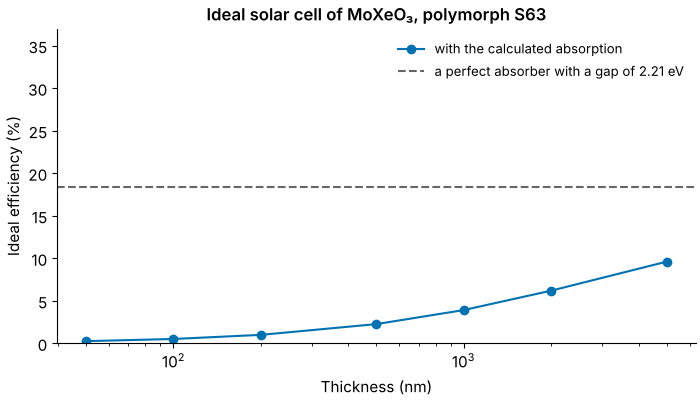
An ideal solar cell's efficiency against the film's thickness, with two passes of the light and a perfect absorber's dark current.

#### Error bars

Each value was found again from the coarser mesh's spectrum, and with the gap raised by its own error bar. Its error bar is the root of the sum of the two changes' squares. That covers the sampling of the Brillouin zone alone, and not along a₂ and a₃, where both meshes have the same count. The last column has each value with r²SCAN+rVV10's own gap, and so shows how much it hangs on the functional. Neither covers excitons, local fields or the lattice's motion.

|  | Finer mesh | Coarser mesh | Gap raised by its error bar | ± | With no shift |
| --- | --- | --- | --- | --- | --- |
| Mean electronic permittivity after the shift | 3.456 | 3.459 | 3.448 | 0.008 | 3.717 |
| Least principal permittivity | 3.274 | 3.275 | 3.267 | 0.007 | 3.495 |
| Greatest principal permittivity | 3.748 | 3.749 | 3.739 | 0.009 | 4.052 |
| Mean index at 589 nm | 1.9241 | 1.9245 | 1.9211 | 0.0031 | – |
| Birefringence at 589 nm without local fields | 0.1481 | 0.1478 | 0.1473 | 0.0009 | – |
| Energy at which absorption first reaches 1 per µm (eV) | 3.773 | 3.766 | 3.796 | 0.024 | 3.121 |
| Absorption 0.5 eV above the least direct gap (1/µm) | 0.19 | 0.14 | 0.21 | 0.05 | 0.15 |
| Absorption 1 eV above the least direct gap (1/µm) | 0.43 | 0.47 | 0.44 | 0.05 | 0.33 |
| Ideal solar efficiency of a 500 nm film (%) | 2.27 | 2.40 | 2.18 | 0.17 | 5.15 |
| Ideal solar efficiency of a 2 µm film (%) | 6.20 | 6.39 | 5.98 | 0.29 | 12.24 |
| Solar limit of a perfect absorber with the same gap (%) | 18.38 | 18.38 | 17.86 | 0.53 | 32.43 |
| Reflectance at 589 nm (%) | 9.99 | 9.99 | 9.94 | 0.05 | 11.57 |

The error bar of HSE06's gaps is the 0.0250 eV between its two meshes, and covers the mesh alone.

#### Limits

The shift rests on HSE06. Another hybrid can give another gap, which the error bars don't cover.

The exciton's radius is too small for the hydrogen model, so its binding is only a rough size.

Local fields differ between the axes, so they can change the birefringence by far more than its error bar here. A self-consistent response to a field includes them, and this spectrum doesn't.

HSE06's gap may not have fully settled, since a run with more cycles gives a slightly different one. The error bars don't cover that.



Further known sources of error: the limited number of empty bands; the electrons' incomplete convergence.

## Carrier masses of MoXeO3 (S63)

The bands are VASP's, in r²SCAN, with a Hubbard U where the polymorph has one.

The values are those of state S63, which stands for the polymorph.

### The bands

The cell, in Å, is the one relaxed in r²SCAN+rVV10, with 40 atoms. Tensors below are in its Cartesian frame, directions in square brackets are the nearest short multiples of its vectors, within 8°, and k-points are fractions of its reciprocal vectors.

```
    5.3388     0.0289     0.0068
   -0.6506    10.6593    -0.0268
   -1.2077    -4.5563    17.0642
```

The density was found in r²SCAN without spin–orbit coupling, in VASP, with plane waves to 500 eV on a 5×3×2 mesh. rVV10, which serves the forces, is left out.

VASP printed these iterations, with the energy, its change and the residuals:

```
       N       E                     dE             d eps       ncg     rms          rms(c)
DAV:   1    -0.616276266283E+03   -0.61628E+03   -0.82381E+00  8724   0.151E+01    0.702E+00
DAV:   2    -0.615670794854E+03    0.60547E+00   -0.42555E+00  9392   0.165E+01    0.574E+00
DAV:   3    -0.615242986162E+03    0.42781E+00   -0.65088E-01  9536   0.608E+00    0.127E+00
DAV:   4    -0.615252258909E+03   -0.92727E-02   -0.15676E-01  9168   0.134E+00    0.558E-01
DAV:   5    -0.615252956982E+03   -0.69807E-03   -0.63427E-03  9440   0.459E-01    0.283E-01
DAV:   6    -0.615252637783E+03    0.31920E-03   -0.18094E-03  8896   0.273E-01    0.137E-01
DAV:   7    -0.615252714374E+03   -0.76592E-04   -0.58371E-04  7272   0.132E-01    0.594E-02
DAV:   8    -0.615252758523E+03   -0.44148E-04   -0.90520E-05  4048   0.552E-02    0.304E-02
DAV:   9    -0.615252812955E+03   -0.54432E-04   -0.48615E-05  3840   0.415E-02    0.172E-02
DAV:  10    -0.615252837277E+03   -0.24322E-04   -0.34297E-05  3712   0.330E-02    0.893E-03
DAV:  11    -0.615252855588E+03   -0.18312E-04   -0.22301E-05  3712   0.205E-02    0.440E-03
DAV:  12    -0.615252856356E+03   -0.76794E-06   -0.12120E-05  3712   0.171E-02
   1 F= -.61525286E+03 E0= -.61525286E+03  d E =-.119828E-11
```

Transport needs the bands' slopes within a few kT of each edge, which a uniform mesh smooths over where a valley is narrow. So the levels were found on an 8×4×4 mesh, and its spacing was then halved, up to three times, wherever a band bends sharply near an edge. That gave 94 distinct k-points, 68 of them on the uniform mesh. 26 valence and 6 conduction bands come within 1.2 eV of the edges, and BoltzTraP2 fitted each by a Fourier series that reaches 126 Å in real space. The density, the levels and the fit took 5095 s on 16 CPUs (AMD EPYC).

These are the levels in eV that VASP returned at those k-points, beginning with the nearest to either edge. V1 is the highest valence level and C1 the lowest conduction level.

| k | V3 | V2 | V1 | C1 | C2 | C3 |
| --- | --- | --- | --- | --- | --- | --- |
| (0, 0, 0.5) | −1.5232 | −1.4451 | −1.3677 | 0.0997 | 0.1086 | 1.1601 |
| (0, 0, 0.25) | −1.5230 | −1.4444 | −1.3682 | 0.0995 | 0.1086 | 1.1601 |
| (0, 0, 0.125) | −1.5228 | −1.4438 | −1.3686 | 0.0995 | 0.1086 | 1.1601 |
| (0, 0, 0) | −1.5227 | −1.4436 | −1.3688 | 0.0996 | 0.1087 | 1.1601 |
| (0, 0, 0.375) | −1.5231 | −1.4449 | −1.3679 | 0.0996 | 0.1087 | 1.1601 |
| (0.062, 0, 0.5) | −1.5268 | −1.4457 | −1.3741 | 0.1312 | 0.1376 | 1.0062 |
| (0.062, 0, −0.375) | −1.5269 | −1.4454 | −1.3742 | 0.1313 | 0.1376 | 1.0062 |
| (0.062, 0, 0.375) | −1.5266 | −1.4456 | −1.3743 | 0.1312 | 0.1377 | 1.0062 |
| (0.062, 0, −0.25) | −1.5267 | −1.4448 | −1.3745 | 0.1312 | 0.1376 | 1.0062 |
| (0.062, 0, 0.25) | −1.5262 | −1.4452 | −1.3747 | 0.1312 | 0.1376 | 1.0062 |
| (0.062, 0, −0.125) | −1.5264 | −1.4444 | −1.3749 | 0.1312 | 0.1376 | 1.0063 |
| (0.062, 0, 0.125) | −1.5261 | −1.4446 | −1.3750 | 0.1312 | 0.1376 | 1.0063 |
| (0.062, 0, 0) | −1.5261 | −1.4443 | −1.3751 | 0.1312 | 0.1377 | 1.0063 |
| (0.062, −0.125, 0.375) | −1.5403 | −1.4548 | −1.3771 | 0.1680 | 0.1804 | 0.8927 |
| (0.062, −0.125, 0.5) | −1.5405 | −1.4551 | −1.3771 | 0.1681 | 0.1804 | 0.8927 |
| (0.062, −0.125, 0.25) | −1.5399 | −1.4544 | −1.3773 | 0.1681 | 0.1804 | 0.8927 |
| (0.062, −0.125, −0.375) | −1.5406 | −1.4549 | −1.3774 | 0.1681 | 0.1803 | 0.8926 |
| (0.062, −0.125, 0.125) | −1.5398 | −1.4539 | −1.3776 | 0.1681 | 0.1805 | 0.8926 |
| (0.062, −0.125, −0.25) | −1.5405 | −1.4544 | −1.3777 | 0.1681 | 0.1803 | 0.8926 |
| (0.062, −0.125, 0) | −1.5399 | −1.4537 | −1.3778 | 0.1681 | 0.1804 | 0.8927 |
| (0.062, −0.125, −0.125) | −1.5402 | −1.4539 | −1.3779 | 0.1681 | 0.1804 | 0.8926 |
| (0, 0.125, −0.375) | −1.5278 | −1.4479 | −1.3864 | 0.1313 | 0.1376 | 1.0245 |
| (0, 0.125, 0.5) | −1.5280 | −1.4482 | −1.3865 | 0.1313 | 0.1375 | 1.0246 |
| (0, 0.125, −0.25) | −1.5277 | −1.4473 | −1.3866 | 0.1312 | 0.1376 | 1.0245 |
| (0, 0.125, 0.375) | −1.5281 | −1.4481 | −1.3868 | 0.1312 | 0.1375 | 1.0246 |
| (0, 0.125, −0.125) | −1.5277 | −1.4469 | −1.3870 | 0.1312 | 0.1375 | 1.0246 |
| (0, 0.125, 0.25) | −1.5281 | −1.4477 | −1.3872 | 0.1312 | 0.1375 | 1.0246 |
| (0, 0.125, 0) | −1.5278 | −1.4468 | −1.3873 | 0.1312 | 0.1374 | 1.0246 |
| (0, 0.125, 0.125) | −1.5280 | −1.4472 | −1.3874 | 0.1312 | 0.1375 | 1.0246 |
| (0.125, 0, 0.5) | −1.5214 | −1.4445 | −1.3918 | 0.2172 | 0.2263 | 0.8737 |
| (0.125, 0, −0.25) | −1.5210 | −1.4437 | −1.3923 | 0.2171 | 0.2263 | 0.8737 |
| (0.125, 0, 0.25) | −1.5207 | −1.4446 | −1.3925 | 0.2172 | 0.2263 | 0.8738 |
| (0.125, 0, 0) | −1.5202 | −1.4437 | −1.3929 | 0.2170 | 0.2263 | 0.8737 |
| (0.125, −0.25, 0.25) | −1.5173 | −1.4796 | −1.3930 | 0.3602 | 0.3820 | 0.6773 |
| (0.125, −0.25, 0.5) | −1.5174 | −1.4796 | −1.3932 | 0.3602 | 0.3820 | 0.6774 |
| (0.125, −0.25, 0) | −1.5173 | −1.4790 | −1.3933 | 0.3602 | 0.3819 | 0.6773 |
| (0.125, −0.25, −0.25) | −1.5173 | −1.4790 | −1.3936 | 0.3602 | 0.3820 | 0.6773 |
| (0.25, −0.25, 0.25) | −1.5214 | −1.4359 | −1.4014 | 0.5602 | 0.6810 | 0.7058 |
| (0.25, −0.25, 0.5) | −1.5207 | −1.4347 | −1.4015 | 0.5604 | 0.6811 | 0.7059 |
| (0.25, −0.25, 0) | −1.5199 | −1.4349 | −1.4018 | 0.5603 | 0.6810 | 0.7059 |
| (0.25, −0.25, −0.25) | −1.5193 | −1.4337 | −1.4019 | 0.5604 | 0.6812 | 0.7060 |
| (0.5, 0.5, 0.5) | −1.4797 | −1.4424 | −1.4037 | 0.7487 | 0.7621 | 1.0029 |
| (0.5, 0.5, 0.25) | −1.4787 | −1.4433 | −1.4050 | 0.7487 | 0.7622 | 1.0028 |
| (0.375, −0.25, 0.5) | −1.5050 | −1.4548 | −1.4051 | 0.6273 | 0.9240 | 1.0818 |
| (0.5, 0.5, 0) | −1.4777 | −1.4443 | −1.4063 | 0.7487 | 0.7623 | 1.0026 |
| (0.375, −0.25, 0.25) | −1.5076 | −1.4553 | −1.4064 | 0.6273 | 0.9240 | 1.0818 |
| (0.375, −0.25, −0.25) | −1.5034 | −1.4546 | −1.4064 | 0.6273 | 0.9239 | 1.0818 |
| (0.375, −0.25, 0) | −1.5059 | −1.4551 | −1.4077 | 0.6274 | 0.9238 | 1.0818 |
| (0.375, 0.5, −0.25) | −1.4993 | −1.4283 | −1.4181 | 0.5612 | 0.8323 | 1.0304 |
| (0.375, 0.5, 0.5) | −1.5006 | −1.4279 | −1.4189 | 0.5613 | 0.8323 | 1.0304 |
| (0.25, 0, 0.5) | −1.5062 | −1.4650 | −1.4198 | 0.5041 | 0.5438 | 0.7549 |
| (0.375, 0.5, 0) | −1.4977 | −1.4283 | −1.4198 | 0.5613 | 0.8323 | 1.0306 |
| (0.25, 0.5, 0) | −1.5253 | −1.4669 | −1.4200 | 0.5084 | 0.6409 | 0.9714 |
| (0.5, 0.25, −0.25) | −1.4903 | −1.4766 | −1.4201 | 0.8348 | 0.8745 | 1.0232 |
| (0.5, 0.25, 0.5) | −1.4885 | −1.4759 | −1.4202 | 0.8348 | 0.8745 | 1.0232 |
| (0.375, 0, 0.5) | −1.5209 | −1.4906 | −1.4204 | 0.8336 | 0.8590 | 0.9443 |
| (0.25, 0.5, 0.25) | −1.5241 | −1.4669 | −1.4205 | 0.5083 | 0.6408 | 0.9713 |
| (0.375, 0, 0.25) | −1.5212 | −1.4919 | −1.4205 | 0.8336 | 0.8591 | 0.9443 |
| (0.25, 0, −0.25) | −1.5058 | −1.4649 | −1.4206 | 0.5041 | 0.5438 | 0.7548 |
| (0.375, 0.5, 0.25) | −1.4989 | −1.4278 | −1.4207 | 0.5613 | 0.8324 | 1.0305 |
| (0.25, 0.5, −0.25) | −1.5247 | −1.4660 | −1.4208 | 0.5084 | 0.6409 | 0.9714 |
| (0.25, 0, 0.25) | −1.5068 | −1.4650 | −1.4210 | 0.5040 | 0.5439 | 0.7547 |
| (0.25, 0.5, 0.5) | −1.5236 | −1.4660 | −1.4213 | 0.5084 | 0.6408 | 0.9713 |
| (0.5, 0, 0) | −1.5296 | −1.4827 | −1.4213 | 0.9748 | 0.9783 | 1.1478 |
| (0.5, 0, 0.25) | −1.5294 | −1.4811 | −1.4215 | 0.9746 | 0.9784 | 1.1478 |
| (0.5, 0.25, 0) | −1.4900 | −1.4765 | −1.4215 | 0.8350 | 0.8746 | 1.0229 |
| (0.375, 0, −0.25) | −1.5213 | −1.4911 | −1.4217 | 0.8336 | 0.8591 | 0.9443 |
| (0.5, 0, 0.5) | −1.5292 | −1.4795 | −1.4217 | 0.9746 | 0.9785 | 1.1479 |
| (0.5, 0.25, 0.25) | −1.4882 | −1.4758 | −1.4217 | 0.8349 | 0.8746 | 1.0229 |
| (0.25, 0, 0) | −1.5064 | −1.4650 | −1.4218 | 0.5040 | 0.5439 | 0.7547 |
| (0.375, 0, 0) | −1.5217 | −1.4923 | −1.4219 | 0.8336 | 0.8591 | 0.9443 |
| (0.375, 0.25, 0) | −1.5097 | −1.4843 | −1.4237 | 0.6770 | 0.8362 | 1.0409 |
| (0.375, 0.25, −0.25) | −1.5105 | −1.4855 | −1.4241 | 0.6769 | 0.8362 | 1.0408 |
| (0.375, 0.25, 0.25) | −1.5086 | −1.4836 | −1.4246 | 0.6770 | 0.8361 | 1.0408 |
| (0.375, 0.25, 0.5) | −1.5094 | −1.4848 | −1.4250 | 0.6770 | 0.8362 | 1.0408 |
| (0, 0.25, −0.25) | −1.5404 | −1.4588 | −1.4331 | 0.2170 | 0.2259 | 0.8590 |
| (0, 0.25, 0) | −1.5410 | −1.4587 | −1.4338 | 0.2170 | 0.2259 | 0.8590 |
| (0, 0.25, 0.5) | −1.5401 | −1.4594 | −1.4339 | 0.2170 | 0.2259 | 0.8589 |
| (0, 0.25, 0.25) | −1.5407 | −1.4593 | −1.4346 | 0.2171 | 0.2259 | 0.8589 |
| (0.25, 0.25, 0.5) | −1.5142 | −1.4993 | −1.4380 | 0.4794 | 0.5347 | 1.0277 |
| (0.25, 0.25, 0.25) | −1.5132 | −1.4985 | −1.4382 | 0.4793 | 0.5347 | 1.0277 |
| (0.25, 0.25, −0.25) | −1.5141 | −1.4994 | −1.4384 | 0.4793 | 0.5347 | 1.0276 |
| (0.25, 0.25, 0) | −1.5131 | −1.4987 | −1.4385 | 0.4793 | 0.5347 | 1.0276 |
| (0.125, 0.25, −0.25) | −1.5171 | −1.4866 | −1.4483 | 0.2733 | 0.3024 | 1.0816 |
| (0.125, 0.25, 0.5) | −1.5176 | −1.4863 | −1.4488 | 0.2733 | 0.3025 | 1.0816 |
| (0.125, 0.25, 0) | −1.5162 | −1.4872 | −1.4493 | 0.2732 | 0.3025 | 1.0816 |
| (0.125, 0.25, 0.25) | −1.5167 | −1.4869 | −1.4499 | 0.2733 | 0.3025 | 1.0816 |
| (0.125, 0.5, 0) | −1.5221 | −1.5130 | −1.4569 | 0.4787 | 0.5341 | 0.6809 |
| (0.125, 0.5, 0.25) | −1.5215 | −1.5129 | −1.4572 | 0.4787 | 0.5341 | 0.6809 |
| (0.125, 0.5, −0.25) | −1.5216 | −1.5139 | −1.4574 | 0.4786 | 0.5342 | 0.6809 |
| (0.125, 0.5, 0.5) | −1.5210 | −1.5138 | −1.4577 | 0.4786 | 0.5341 | 0.6809 |
| (0, 0.5, 0.5) | −1.5568 | −1.4908 | −1.4824 | 0.4927 | 0.5145 | 0.5333 |
| (0, 0.5, 0.25) | −1.5571 | −1.4899 | −1.4826 | 0.4927 | 0.5145 | 0.5333 |
| (0, 0.5, 0) | −1.5573 | −1.4889 | −1.4828 | 0.4928 | 0.5145 | 0.5333 |

BoltzTraP2 returned −1.3677 eV for the valence band's top and 0.0995 eV for the conduction band's bottom. Their difference is a gap of 1.467 eV, against 1.468 eV in the run that relaxed the cell, which had rVV10 and other settings. A semilocal gap is too narrow, and a hybrid functional widens it by mixing in exact exchange. In separate runs in our DFT code, the dielectric-dependent hybrid of r²SCAN made this state's gap 1.887 eV wider than r²SCAN did, so for transport the two sides were moved that much further apart. That matters only for carriers that heat excites across it, and leaves the masses as they are.

A series can swing between its points, so 28 further k-points beside the edges were calculated and kept out of the fit:

| k | V1 calculated | V1 fitted | C1 calculated | C1 fitted |
| --- | --- | --- | --- | --- |
| (0.009, −0.007, 0.011) | −1.3688 | −1.3688 | 0.1003 | 0.1005 |
| (0.006, 0.039, −0.028) | −1.3712 | −1.3711 | 0.1029 | 0.1035 |
| (−0.024, 0.024, 0.071) | −1.3693 | −1.3692 | 0.1058 | 0.1064 |
| (−0.044, 0.102, −0.057) | −1.3755 | −1.3754 | 0.1399 | 0.1403 |
| (0.009, −0.007, 0.261) | −1.3683 | −1.3682 | 0.1003 | 0.1004 |
| (0.006, 0.039, 0.222) | −1.3709 | −1.3707 | 0.1029 | 0.1034 |
| (−0.024, 0.024, 0.321) | −1.3686 | −1.3685 | 0.1059 | 0.1064 |
| (−0.044, 0.102, 0.193) | −1.3754 | −1.3754 | 0.1399 | 0.1402 |
| (0.009, −0.007, −0.489) | −1.3678 | −1.3678 | 0.1004 | 0.1006 |
| (0.006, 0.039, 0.472) | −1.3702 | −1.3701 | 0.1030 | 0.1036 |
| (−0.024, 0.024, −0.429) | −1.3683 | −1.3682 | 0.1059 | 0.1065 |
| (−0.044, 0.102, 0.443) | −1.3748 | −1.3747 | 0.1398 | 0.1403 |
| (0.009, 0.243, 0.011) | −1.4343 | −1.4337 | 0.2082 | 0.2074 |
| (0.006, 0.289, −0.028) | −1.4494 | −1.4495 | 0.2501 | 0.2637 |
| (−0.024, 0.274, 0.071) | −1.4336 | −1.4347 | 0.2520 | 0.2571 |
| (−0.044, 0.352, −0.057) | −1.4528 | −1.4514 | 0.3544 | 0.3726 |
| (0.009, 0.243, 0.261) | −1.4351 | −1.4344 | 0.2083 | 0.2075 |
| (0.006, 0.289, 0.222) | −1.4508 | −1.4505 | 0.2502 | 0.2638 |
| (−0.024, 0.274, 0.321) | −1.4341 | −1.4351 | 0.2520 | 0.2571 |
| (−0.044, 0.352, 0.193) | −1.4538 | −1.4522 | 0.3545 | 0.3726 |
| (0.134, −0.007, 0.011) | −1.3947 | −1.3945 | 0.2343 | 0.2354 |
| (0.131, 0.039, −0.028) | −1.4043 | −1.4023 | 0.2230 | 0.2205 |
| (0.101, 0.024, 0.071) | −1.3897 | −1.3896 | 0.1769 | 0.1742 |
| (0.081, 0.102, −0.057) | −1.4041 | −1.4017 | 0.1595 | 0.1527 |
| (0.134, −0.007, −0.489) | −1.3936 | −1.3933 | 0.2344 | 0.2356 |
| (0.131, 0.039, 0.472) | −1.4031 | −1.4013 | 0.2231 | 0.2207 |
| (0.101, 0.024, −0.429) | −1.3885 | −1.3886 | 0.1769 | 0.1743 |
| (0.081, 0.102, 0.443) | −1.4033 | −1.4013 | 0.1595 | 0.1528 |

Over all the bands, weighted by how near each level is to its edge, the root mean square miss is 3.1 meV. The series doesn't overshoot the calculated edges.

### Valleys and band edges

A valley is a minimum of a band's distance from the gap. Minima with a barrier of under 15 meV between them count as one valley, which is placed at a point of symmetry if it holds one, and its depth is that of its lowest point. These lie within 0.3 eV of their edge. Copies are those that symmetry makes, less any that are joined in that way, and more copies or bands hold more carriers at the same energy.

| Carriers | k | Depth (eV) | Copies | Bands |
| --- | --- | --- | --- | --- |
| holes | (0, 0, 0.5) | 0.000 | 1 | 1 |
| holes | (0.361, −0.444, 0.458) | 0.057 | 2 | 1 |
| holes | (0.5, 0.5, 0) | 0.110 | 1 | 1 |
| holes | (0.5, 0.5, 0) | 0.143 | 1 | 1 |
| holes | (0.5, 0.5, 0.5) | 0.192 | 1 | 1 |
| holes | (0.5, 0.5, 0.5) | 0.230 | 1 | 1 |
| holes | (0.208, 0.278, 0.333) | 0.247 | 2 | 1 |
| holes | (−0.472, −0.222, 0.125) | 0.285 | 1 | 1 |
| holes | (0.5, 0, 0) | 0.299 | 1 | 1 |
| electrons | (0, 0, 0) | 0.000 | 1 | 1 |
| electrons | (0, 0, 0.5) | 0.009 | 1 | 1 |

The highest valence band is 0.12 eV wide among the calculated points, and the lowest conduction band 0.88 eV.

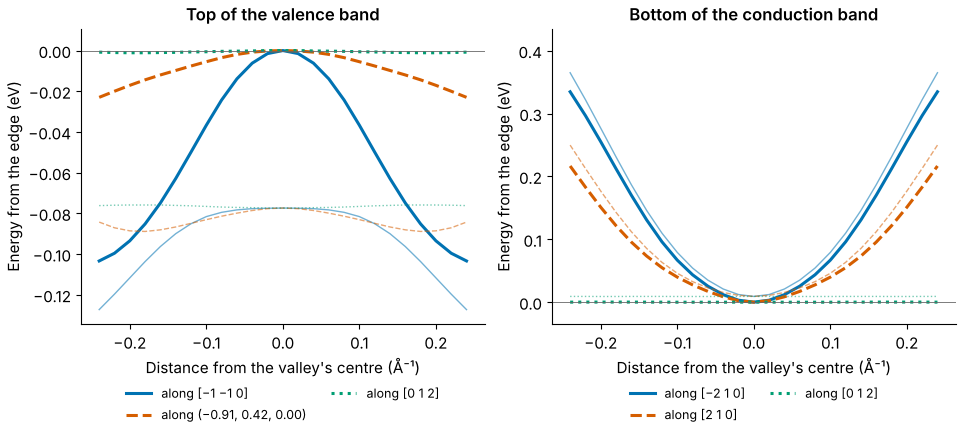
The interpolated bands of MoXeO3 (S63) near each edge, in r²SCAN, along the three principal axes of that side's conductivity. Thick lines are the band at the edge, and thin ones any of the next three that come into view. The two panels have their own scales.

The band at the holes' edge, in eV from that edge, through k = (0, 0, 0.5):

| Distance (Å⁻¹) | Along [−1 −1 0] | Along (−0.91, 0.42, 0.00) | Along [0 1 2] |
| --- | --- | --- | --- |
| −0.24 | −0.1034 | −0.0230 | −0.0008 |
| −0.22 | −0.0996 | −0.0200 | −0.0010 |
| −0.20 | −0.0935 | −0.0171 | −0.0011 |
| −0.18 | −0.0852 | −0.0144 | −0.0011 |
| −0.16 | −0.0749 | −0.0120 | −0.0010 |
| −0.14 | −0.0629 | −0.0098 | −0.0009 |
| −0.12 | −0.0499 | −0.0076 | −0.0007 |
| −0.10 | −0.0367 | −0.0055 | −0.0006 |
| −0.08 | −0.0243 | −0.0035 | −0.0004 |
| −0.06 | −0.0139 | −0.0019 | −0.0003 |
| −0.04 | −0.0062 | −0.0008 | −0.0002 |
| −0.02 | −0.0015 | −0.0002 | 0.0000 |
| 0.00 | 0.0000 | 0.0000 | 0.0000 |
| 0.02 | −0.0015 | −0.0002 | 0.0000 |
| 0.04 | −0.0062 | −0.0008 | −0.0002 |
| 0.06 | −0.0139 | −0.0019 | −0.0003 |
| 0.08 | −0.0243 | −0.0035 | −0.0004 |
| 0.10 | −0.0367 | −0.0055 | −0.0006 |
| 0.12 | −0.0499 | −0.0076 | −0.0007 |
| 0.14 | −0.0629 | −0.0098 | −0.0009 |
| 0.16 | −0.0749 | −0.0120 | −0.0010 |
| 0.18 | −0.0852 | −0.0144 | −0.0011 |
| 0.20 | −0.0935 | −0.0171 | −0.0011 |
| 0.22 | −0.0996 | −0.0200 | −0.0010 |
| 0.24 | −0.1034 | −0.0230 | −0.0008 |

Its rise is its mean move away from the gap at ±0.04 Å⁻¹, and a parabola has m/mₑ = 3.81 eV Å² × k² over that rise. These masses are the fitted series' at this one point, and the next section's average over all the warm carriers. A rise that is smaller than the fit's miss of 3.1 meV gives only a rough one.

| Along | Rise (meV) | Mass (mₑ) |
| --- | --- | --- |
| [−1 −1 0] | 6.20 | 0.98 |
| (−0.91, 0.42, 0.00) | 0.80 | 7.6 |
| [0 1 2] | 0.20 | flat |

The band at the electrons' edge, in eV from that edge, through k = (0, 0, 0):

| Distance (Å⁻¹) | Along [−2 1 0] | Along [2 1 0] | Along [0 1 2] |
| --- | --- | --- | --- |
| −0.24 | 0.3346 | 0.2166 | 0.0001 |
| −0.22 | 0.2967 | 0.1830 | 0.0002 |
| −0.20 | 0.2552 | 0.1510 | 0.0002 |
| −0.18 | 0.2122 | 0.1216 | 0.0002 |
| −0.16 | 0.1701 | 0.0956 | 0.0002 |
| −0.14 | 0.1308 | 0.0734 | 0.0001 |
| −0.12 | 0.0960 | 0.0549 | 0.0001 |
| −0.10 | 0.0669 | 0.0399 | 0.0000 |
| −0.08 | 0.0436 | 0.0276 | 0.0000 |
| −0.06 | 0.0255 | 0.0172 | 0.0000 |
| −0.04 | 0.0120 | 0.0086 | 0.0000 |
| −0.02 | 0.0032 | 0.0024 | 0.0001 |
| 0.00 | 0.0001 | 0.0001 | 0.0001 |
| 0.02 | 0.0032 | 0.0024 | 0.0001 |
| 0.04 | 0.0120 | 0.0086 | 0.0000 |
| 0.06 | 0.0255 | 0.0172 | 0.0000 |
| 0.08 | 0.0436 | 0.0276 | 0.0000 |
| 0.10 | 0.0669 | 0.0399 | 0.0000 |
| 0.12 | 0.0960 | 0.0549 | 0.0001 |
| 0.14 | 0.1308 | 0.0734 | 0.0001 |
| 0.16 | 0.1701 | 0.0956 | 0.0002 |
| 0.18 | 0.2122 | 0.1216 | 0.0002 |
| 0.20 | 0.2552 | 0.1510 | 0.0002 |
| 0.22 | 0.2967 | 0.1830 | 0.0002 |
| 0.24 | 0.3346 | 0.2166 | 0.0001 |

Its rises and masses are found in the same way.

| Along | Rise (meV) | Mass (mₑ) |
| --- | --- | --- |
| [−2 1 0] | 11.90 | 0.51 |
| [2 1 0] | 8.50 | 0.72 |
| [0 1 2] | −0.10 | flat |

### Effective masses

The mass that counts for conduction averages over every valley and band that the carriers occupy. With one time τ between collisions, σ = ne²τ/m, so the calculated σ/τ and n give the tensor 1/m without any knowledge of τ.

For holes at 300 K, BoltzTraP2 returned these densities and conductivities, with σ/τ in 10¹⁶ S/(m s):

| Fermi level into the band (eV) | Holes per cm³ | xx | xy | xz | yy | yz | zz |
| --- | --- | --- | --- | --- | --- | --- | --- |
| −0.270 | 1.27×10¹⁶ | 0.0032 | 0.0041 | 0.0000 | 0.0100 | 0.0000 | 0.0000 |
| −0.250 | 2.76×10¹⁶ | 0.0069 | 0.0088 | 0.0000 | 0.0216 | 0.0000 | 0.0000 |
| −0.230 | 5.99×10¹⁶ | 0.0150 | 0.0191 | 0.0000 | 0.0468 | −0.0001 | 0.0001 |
| −0.210 | 1.30×10¹⁷ | 0.0324 | 0.0413 | 0.0000 | 0.1013 | −0.0002 | 0.0001 |
| −0.190 | 2.81×10¹⁷ | 0.0703 | 0.0895 | −0.0001 | 0.2196 | −0.0004 | 0.0003 |
| −0.170 | 6.10×10¹⁷ | 0.1522 | 0.1939 | −0.0002 | 0.4758 | −0.0010 | 0.0006 |
| −0.150 | 1.32×10¹⁸ | 0.3297 | 0.4200 | −0.0003 | 1.0305 | −0.0021 | 0.0014 |
| −0.130 | 2.86×10¹⁸ | 0.7134 | 0.9086 | −0.0008 | 2.2292 | −0.0045 | 0.0030 |
| −0.110 | 6.19×10¹⁸ | 1.5402 | 1.9613 | −0.0016 | 4.8117 | −0.0098 | 0.0066 |
| −0.090 | 1.34×10¹⁹ | 3.3104 | 4.2130 | −0.0035 | 10.3356 | −0.0210 | 0.0141 |
| −0.070 | 2.87×10¹⁹ | 7.0473 | 8.9585 | −0.0073 | 21.9748 | −0.0446 | 0.0302 |
| −0.050 | 6.08×10¹⁹ | 14.7153 | 18.6575 | −0.0148 | 45.7554 | −0.0926 | 0.0634 |

Between those rows, the 1.0×10¹⁷ holes per cm³ of a net doping of 10¹⁷ have this σ/τ, in the same unit:

```
    0.024973     0.031813    -0.000026
    0.031813     0.078055    -0.000159
   -0.000026    -0.000159     0.000106
```

Dividing by ne²/mₑ = 0.2818, also in that unit, gives 1/m in 1/mₑ:

```
    0.08862     0.11290    -0.00009
    0.11290     0.27699    -0.00056
   -0.00009    -0.00056     0.00038
```

Its principal masses are 3.0 along [1 1 0], 28 along (0.91, −0.42, 0.00) and over 30 along [0 1 2]. The conductivity mass of grains side by side is their harmonic mean, 8.20 mₑ. The Fermi level lies 0.217 eV from the edge, inside the gap, where one parabolic band of free electrons would hold 5.73×10¹⁵ per cm³. The density-of-states mass is therefore (1.00×10¹⁷/5.73×10¹⁵)^(2/3) = 6.73 mₑ.

With four different tenths of the k-points left out of the fit, though never the two at the edges, the conductivity mass is 8.303, 8.189, 8.251 and 8.216. Its largest change, 0.11 mₑ, is taken as the error from the sampling.

For electrons at 300 K, BoltzTraP2 returned these densities and conductivities, with σ/τ in 10¹⁶ S/(m s):

| Fermi level into the band (eV) | Electrons per cm³ | xx | xy | xz | yy | yz | zz |
| --- | --- | --- | --- | --- | --- | --- | --- |
| −0.230 | 1.05×10¹⁶ | 0.0422 | −0.0115 | 0.0001 | 0.0413 | −0.0001 | 0.0000 |
| −0.210 | 2.27×10¹⁶ | 0.0915 | −0.0249 | 0.0002 | 0.0894 | −0.0002 | 0.0000 |
| −0.190 | 4.92×10¹⁶ | 0.1983 | −0.0539 | 0.0004 | 0.1938 | −0.0005 | 0.0000 |
| −0.170 | 1.07×10¹⁷ | 0.4297 | −0.1168 | 0.0008 | 0.4200 | −0.0012 | 0.0000 |
| −0.150 | 2.31×10¹⁷ | 0.9307 | −0.2529 | 0.0018 | 0.9097 | −0.0025 | 0.0000 |
| −0.130 | 4.99×10¹⁷ | 2.0145 | −0.5474 | 0.0039 | 1.9690 | −0.0055 | 0.0000 |
| −0.110 | 1.08×10¹⁸ | 4.3528 | −1.1830 | 0.0085 | 4.2545 | −0.0119 | 0.0001 |
| −0.090 | 2.32×10¹⁸ | 9.3704 | −2.5472 | 0.0182 | 9.1592 | −0.0256 | 0.0002 |
| −0.070 | 4.96×10¹⁸ | 20.0161 | −5.4436 | 0.0389 | 19.5666 | −0.0547 | 0.0005 |
| −0.050 | 1.04×10¹⁹ | 42.0832 | −11.4549 | 0.0819 | 41.1476 | −0.1150 | 0.0010 |
| −0.030 | 2.13×10¹⁹ | 85.8137 | −23.3917 | 0.1671 | 83.9612 | −0.2346 | 0.0020 |
| −0.010 | 4.12×10¹⁹ | 165.9440 | −45.3157 | 0.3233 | 162.6750 | −0.4546 | 0.0038 |
| +0.010 | 7.38×10¹⁹ | 296.6740 | −81.1088 | 0.5782 | 292.3160 | −0.8164 | 0.0070 |

Between those rows, the 1.0×10¹⁷ electrons per cm³ of a net doping of 10¹⁷ have this σ/τ, in the same unit:

```
    0.4034    -0.1096     0.0008
   -0.1096     0.3943    -0.0011
    0.0008    -0.0011     0.0000
```

Dividing by ne²/mₑ = 0.2818, also in that unit, gives 1/m in 1/mₑ:

```
    1.431    -0.389     0.003
   -0.389     1.399    -0.004
    0.003    -0.004     0.000
```

Its principal masses are 0.55 along [2 −1 0], 0.97 along [2 1 0] and over 30 along [0 1 2]. The conductivity mass of grains side by side is their harmonic mean, 1.06 mₑ. The Fermi level lies 0.172 eV from the edge, inside the gap, where one parabolic band of free electrons would hold 3.28×10¹⁶ per cm³. The density-of-states mass is therefore (1.00×10¹⁷/3.28×10¹⁶)^(2/3) = 2.10 mₑ.

With four different tenths of the k-points left out of the fit, though never the two at the edges, the conductivity mass is 1.058, 1.058, 1.052 and 1.061. Its largest change, 0.0079 mₑ, is taken as the error from the sampling. BoltzTraP2's four fits and sums, for both carriers, took 41 s on 4 CPUs (Intel Xeon).

Hotter carriers reach further from the edge, where a band is no longer a parabola and other valleys begin:

| Carriers | T (K) | Lightest | Middle | Heaviest | Conductivity mass | Density-of-states mass |
| --- | --- | --- | --- | --- | --- | --- |
| holes | 300 | 3.03 | 27.9 | over 30 | 8.20 | 6.73 |
| holes | 600 | 6.53 | over 30 | over 30 | 16.5 | 7.08 |
| holes | 900 | 10.7 | over 30 | over 30 | 25.4 | 6.95 |
| electrons | 300 | 0.554 | 0.975 | over 30 | 1.06 | 2.10 |
| electrons | 600 | 0.552 | 0.958 | over 30 | 1.05 | 1.78 |
| electrons | 900 | 0.579 | 0.999 | over 30 | 1.10 | 1.60 |

### The undoped crystal

A band holds carriers as N = 2(m kT/2πħ²)^(3/2) levels at its edge would, with m the density-of-states mass above. Heat then excites nᵢ = √(N_c N_v) exp(−E_g/2kT) of each kind. The gap is 1.467 + 1.887 = 3.354 eV, with the correction from the dielectric-dependent hybrid of r²SCAN, and is kept at its value for atoms at rest. Hybrids differ in how much exact exchange they mix in, and so in the gap. In the calculation of this polymorph's optics, HSE06 widens it by 2.210 − 1.472 = 0.738 eV. That would multiply nᵢ at 300 K by exp((1.887 − 0.738) eV/2kT), which is about 4.5×10⁹, and shows how uncertain nᵢ is.

| T (K) | N_c (per cm³) | N_v (per cm³) | E_g/2kT | nᵢ (per cm³) | Fermi level above the valence top (eV) |
| --- | --- | --- | --- | --- | --- |
| 300 | 7.65×10¹⁹ | 4.38×10²⁰ | 64.87 | 1.23×10⁻⁸ | 1.700 |
| 600 | 1.69×10²⁰ | 1.34×10²¹ | 32.44 | 3.89×10⁶ | 1.731 |
| 900 | 2.65×10²⁰ | 2.39×10²¹ | 21.62 | 3.23×10¹¹ | 1.762 |

### The Hall effect

With one kind of carrier alone, a Hall measurement gives n/r in place of the carriers' density n. With one time between collisions, the factor r is 1 for a single parabolic band, and departs from it where bands are warped or where light and heavy carriers conduct together. The sums were taken on a mesh of 99×49×33. For each carrier, S is the sum of v²(−∂f/∂E) along an axis, in 1/mₑ, and A is that of the slopes times the band's curvature in the plane of two axes, in 1/mₑ². For a field along axis 3, r₃ = A₁₂/(S₁S₂), and likewise for the others. None is given where the carriers would have to move along an axis with a mass over 3, since they would hop. A time that changes with energy would raise r. The fit and these sums took 24 s on 16 CPUs (Intel Xeon).

For electrons, axes 1, 2 and 3 lie along [−2 1 0], [2 1 0] and [0 1 2].

| T (K) | Per cm³ | S₁ | S₂ | S₃ | A₂₃ | A₁₃ | A₁₂ | r₃ |
| --- | --- | --- | --- | --- | --- | --- | --- | --- |
| 300 | 10¹⁷ | 1.804 | 1.026 | 2.019×10⁻⁵ | 1.978×10⁻⁵ | 1.350×10⁻⁵ | 1.844 | 1.00 |
| 300 | 10¹⁹ | 1.804 | 1.025 | 2.000×10⁻⁵ | 1.946×10⁻⁵ | 1.212×10⁻⁵ | 1.841 | 1.00 |
| 300 | 10²⁰ | 1.810 | 1.030 | 2.092×10⁻⁵ | 2.150×10⁻⁵ | 6.504×10⁻⁶ | 1.852 | 0.99 |
| 600 | 10¹⁷ | 1.807 | 1.047 | 2.018×10⁻⁵ | 3.049×10⁻⁵ | 2.274×10⁻⁵ | 1.876 | 0.99 |
| 600 | 10¹⁹ | 1.807 | 1.047 | 2.018×10⁻⁵ | 3.078×10⁻⁵ | 2.300×10⁻⁵ | 1.877 | 0.99 |
| 600 | 10²⁰ | 1.808 | 1.053 | 2.011×10⁻⁵ | 3.370×10⁻⁵ | 2.646×10⁻⁵ | 1.885 | 0.99 |
| 900 | 10¹⁷ | 1.723 | 1.004 | 1.669×10⁻⁵ | 2.940×10⁻⁵ | 2.566×10⁻⁵ | 1.748 | 1.01 |
| 900 | 10¹⁹ | 1.721 | 1.004 | 1.662×10⁻⁵ | 2.945×10⁻⁵ | 2.581×10⁻⁵ | 1.746 | 1.01 |
| 900 | 10²⁰ | 1.704 | 0.9961 | 1.582×10⁻⁵ | 2.962×10⁻⁵ | 2.707×10⁻⁵ | 1.721 | 1.02 |

### Limits

A mass's error bar is its largest change when a tenth of the k-points is left out of the fit. That covers the sampling alone, and not the functional or the model. Along [0 1 2] the electrons' mass is over 3, so their motion that way would be by hopping, and band transport's values along it aren't to be believed. Spin–orbit coupling is left out of S63, though heavy elements make up much of a band edge in the run that relaxed the cell, so that side's mass is uncertain. No Boltzmann mobility is given for holes. The holes' conductivity mass is over 3 electron masses, so they would go only about an atomic spacing between collisions, and band transport doesn't describe them. No Boltzmann mobility is given for electrons. It would need the static permittivity and the elastic constants of this cell from DFT. Whether the crystal can be doped is a question for its defects.

## Thermoelectric transport in MoXeO3 (S63)

The bands are VASP's, in r²SCAN, with a Hubbard U where the polymorph has one.

The values are those of state S63, which stands for the polymorph. The bands, and any rates of scattering, are those of the calculation of the carriers.

### From the bands alone

The Seebeck coefficient S is the mean entropy that a carrier takes with it, over its charge. It depends on how the time between collisions changes with energy, and not on its size, so with few carriers, all of one kind, the bands nearly settle it. Rigid bands are filled to each doping. Two simple models show how much it hangs on the scattering: one time for all carriers, and a rate in proportion to the density of states, as sound waves give. σ/τ is the conductivity for each second of that one time. A mean S is tr(σS)/tr σ, in which each direction counts by its conductivity, so off-diagonal terms can put it outside the three entries shown. The second model's rate can turn the sign of S, which is that model's doing and no prediction. Where heat excites about as many carriers as the doping gives, electrons and holes cancel in S, which then hangs on the gap and on the ratio of their times.

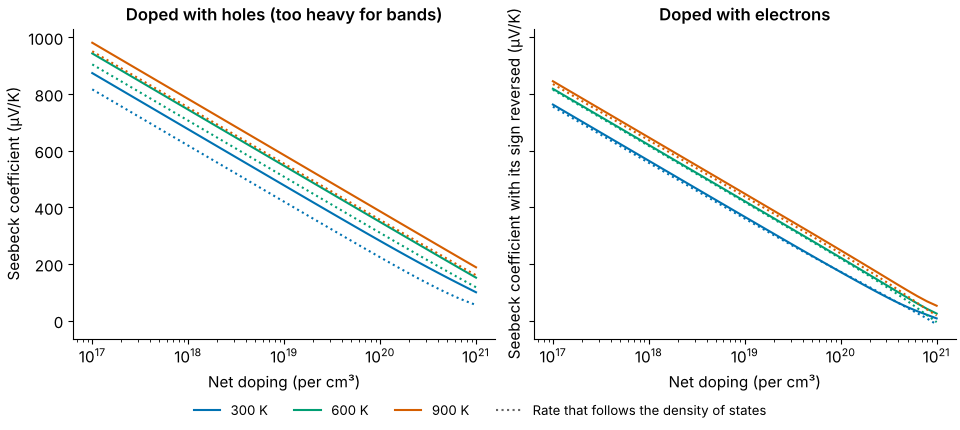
The Seebeck coefficient of MoXeO3 (S63) from its bands alone, for grains side by side. Solid lines give every carrier the same time between collisions, and dotted ones a rate of scattering in proportion to the density of states. Where the carriers are too heavy for bands, the values are only formal.

With holes, which are too heavy for band transport, so that these are formal values, BoltzTraP2's sums give the following, with S in μV/K:

| T (K) | Net doping per cm³ | Fermi level into the band (eV) | S xx | S yy | S zz | Mean S | Mean S in the second model | σ/τ (S/(m s)) |
| --- | --- | --- | --- | --- | --- | --- | --- | --- |
| 300 | 10¹⁷ | −0.217 | +913 | +871 | +893 | +874 | +816 | 3.44×10¹⁴ |
| 300 | 3×10¹⁷ | −0.188 | +818 | +777 | +798 | +779 | +722 | 1.03×10¹⁵ |
| 300 | 10¹⁸ | −0.157 | +714 | +673 | +694 | +675 | +618 | 3.44×10¹⁵ |
| 300 | 3×10¹⁸ | −0.129 | +620 | +578 | +599 | +581 | +523 | 1.03×10¹⁶ |
| 300 | 10¹⁹ | −0.098 | +516 | +475 | +496 | +477 | +420 | 3.42×10¹⁶ |
| 300 | 3×10¹⁹ | −0.069 | +423 | +381 | +401 | +383 | +326 | 1.01×10¹⁷ |
| 300 | 10²⁰ | −0.036 | +324 | +279 | +297 | +281 | +224 | 3.24×10¹⁷ |
| 300 | 3×10²⁰ | −0.005 | +240 | +189 | +202 | +192 | +135 | 8.74×10¹⁷ |
| 300 | 10²¹ | +0.037 | +159 | +98 | +100 | +100 | +55 | 2.19×10¹⁸ |
| 600 | 10¹⁷ | −0.491 | +994 | +946 | +985 | +943 | +905 | 1.71×10¹⁴ |
| 600 | 3×10¹⁷ | −0.434 | +899 | +851 | +890 | +849 | +810 | 5.12×10¹⁴ |
| 600 | 10¹⁸ | −0.372 | +796 | +747 | +787 | +745 | +706 | 1.71×10¹⁵ |
| 600 | 3×10¹⁸ | −0.315 | +701 | +653 | +692 | +650 | +611 | 5.12×10¹⁵ |
| 600 | 10¹⁹ | −0.253 | +597 | +549 | +588 | +546 | +508 | 1.70×10¹⁶ |
| 600 | 3×10¹⁹ | −0.196 | +503 | +454 | +494 | +452 | +413 | 5.08×10¹⁶ |
| 600 | 10²⁰ | −0.133 | +399 | +351 | +391 | +348 | +310 | 1.67×10¹⁷ |
| 600 | 3×10²⁰ | −0.073 | +305 | +257 | +299 | +254 | +217 | 4.76×10¹⁷ |
| 600 | 10²¹ | −0.002 | +202 | +154 | +205 | +152 | +118 | 1.36×10¹⁸ |
| 900 | 10¹⁷ | −0.782 | +1023 | +981 | +1049 | +981 | +951 | 1.11×10¹⁴ |
| 900 | 3×10¹⁷ | −0.697 | +928 | +886 | +954 | +886 | +856 | 3.33×10¹⁴ |
| 900 | 10¹⁸ | −0.603 | +825 | +782 | +850 | +783 | +752 | 1.11×10¹⁵ |
| 900 | 3×10¹⁸ | −0.518 | +730 | +688 | +756 | +688 | +658 | 3.33×10¹⁵ |
| 900 | 10¹⁹ | −0.425 | +626 | +584 | +652 | +584 | +554 | 1.11×10¹⁶ |
| 900 | 3×10¹⁹ | −0.339 | +532 | +489 | +557 | +490 | +459 | 3.32×10¹⁶ |
| 900 | 10²⁰ | −0.245 | +428 | +386 | +454 | +386 | +356 | 1.09×10¹⁷ |
| 900 | 3×10²⁰ | −0.157 | +333 | +291 | +361 | +291 | +262 | 3.18×10¹⁷ |
| 900 | 10²¹ | −0.056 | +228 | +187 | +263 | +188 | +160 | 9.50×10¹⁷ |

With four different tenths of the k-points left out of the fit, the mean S at 300 K and 10¹⁹ holes per cm³ is +476.2, +477.1, +477.3 and +476.8.

With electrons, BoltzTraP2's sums give the following, with S in μV/K:

| T (K) | Net doping per cm³ | Fermi level into the band (eV) | S xx | S yy | S zz | Mean S | Mean S in the second model | σ/τ (S/(m s)) |
| --- | --- | --- | --- | --- | --- | --- | --- | --- |
| 300 | 10¹⁷ | −0.172 | −760 | −766 | −771 | −763 | −755 | 2.66×10¹⁵ |
| 300 | 3×10¹⁷ | −0.143 | −665 | −671 | −676 | −668 | −661 | 7.98×10¹⁵ |
| 300 | 10¹⁸ | −0.112 | −562 | −568 | −573 | −564 | −557 | 2.66×10¹⁶ |
| 300 | 3×10¹⁸ | −0.083 | −467 | −473 | −479 | −470 | −463 | 7.97×10¹⁶ |
| 300 | 10¹⁹ | −0.051 | −363 | −370 | −378 | −366 | −360 | 2.66×10¹⁷ |
| 300 | 3×10¹⁹ | −0.020 | −269 | −276 | −290 | −273 | −269 | 7.97×10¹⁷ |
| 300 | 10²⁰ | +0.022 | −167 | −177 | −195 | −171 | −172 | 2.67×10¹⁸ |
| 300 | 3×10²⁰ | +0.088 | −78 | −89 | −67 | −84 | −86 | 8.30×10¹⁸ |
| 300 | 10²¹ | +0.280 | −18 | +1 | −8 | −8 | +13 | 2.26×10¹⁹ |
| 600 | 10¹⁷ | −0.384 | −815 | −822 | −798 | −819 | −815 | 2.68×10¹⁵ |
| 600 | 3×10¹⁷ | −0.327 | −720 | −728 | −704 | −724 | −720 | 8.04×10¹⁵ |
| 600 | 10¹⁸ | −0.265 | −617 | −624 | −600 | −620 | −617 | 2.68×10¹⁶ |
| 600 | 3×10¹⁸ | −0.208 | −522 | −529 | −505 | −525 | −522 | 8.04×10¹⁶ |
| 600 | 10¹⁹ | −0.145 | −418 | −425 | −401 | −422 | −418 | 2.68×10¹⁷ |
| 600 | 3×10¹⁹ | −0.085 | −323 | −331 | −304 | −327 | −323 | 8.05×10¹⁷ |
| 600 | 10²⁰ | −0.012 | −219 | −226 | −193 | −222 | −219 | 2.69×10¹⁸ |
| 600 | 3×10²⁰ | +0.077 | −124 | −127 | −71 | −125 | −119 | 8.03×10¹⁸ |
| 600 | 10²¹ | +0.268 | −42 | −7 | −9 | −25 | +5 | 2.06×10¹⁹ |
| 900 | 10¹⁷ | −0.611 | −846 | −844 | −807 | −845 | −835 | 2.56×10¹⁵ |
| 900 | 3×10¹⁷ | −0.526 | −752 | −749 | −712 | −750 | −741 | 7.68×10¹⁵ |
| 900 | 10¹⁸ | −0.432 | −648 | −645 | −608 | −647 | −637 | 2.56×10¹⁶ |
| 900 | 3×10¹⁸ | −0.347 | −553 | −551 | −513 | −552 | −542 | 7.68×10¹⁶ |
| 900 | 10¹⁹ | −0.253 | −450 | −447 | −409 | −448 | −438 | 2.56×10¹⁷ |
| 900 | 3×10¹⁹ | −0.165 | −355 | −352 | −313 | −353 | −343 | 7.66×10¹⁷ |
| 900 | 10²⁰ | −0.062 | −251 | −246 | −204 | −248 | −237 | 2.54×10¹⁸ |
| 900 | 3×10²⁰ | +0.053 | −156 | −146 | −96 | −151 | −136 | 7.37×10¹⁸ |
| 900 | 10²¹ | +0.253 | −69 | −32 | −42 | −53 | −18 | 1.88×10¹⁹ |

With four different tenths of the k-points left out of the fit, the mean S at 300 K and 10¹⁹ electrons per cm³ is −366.4, −366.5, −365.8 and −366.4.

### Limits

The error bar on a Seebeck coefficient from the bands alone is its largest change when a tenth of the k-points is left out of the fit. That covers the sampling alone, and not the functional or the model. Along [0 1 2] the electrons' mass is over 3, so their motion that way would be by hopping, and band transport's values along it aren't to be believed. Spin–orbit coupling is left out of S63, though heavy elements make up much of a band edge in the run that relaxed the cell, so that side's mass is uncertain. No power factor is given for holes. The holes' conductivity mass is over 3 electron masses, so they would go only about an atomic spacing between collisions, and band transport doesn't describe them. No power factor is given for electrons. It would need the static permittivity and the elastic constants of this cell from DFT. The holes are so heavy that they may hop, and the Seebeck coefficient of a band then doesn't apply. The bands are taken as rigid, and as they are at 0 K. Whether the crystal can be doped so far, or survives these temperatures, isn't decided here.
